# Simulated properties of Be2VBr8, polymorph S65

The nominal charges in Be2VBr8 are Be +2, V +4 and Br -1. A structure search gave the polymorphs and their orderings their names. “The learned potential” is the interatomic potential of that search. Our DFT code, like VASP, is a plane-wave DFT code. These logs supplement a report on the compound, whose other calculations supply the inputs that aren't derived here.

S65, an ordered state, as relaxed in r²SCAN+rVV10 with no U, in fractional coordinates:
P21; a 5.528, b 5.550, c 21.045, α 90.0, β 90.0, γ 90.0
Be 2a 0.750 0.454 0.377
Be 2a 0.250 0.454 0.623
V 2a 0.250 0.455 0.127
Br 2a 0.033 0.204 0.566
Br 2a 0.985 0.714 0.936
Br 2a 0.467 0.205 0.680
Br 2a 0.514 0.196 0.936
Br 2a 0.967 0.203 0.320
Br 2a 0.984 0.199 0.811
Br 2a 0.467 0.705 0.566
Br 2a 0.484 0.211 0.189
Be has 4 Br at 2.19 Å; V has 4 Br at 2.28 Å.
By those neighbours, the Be polyhedra share edges with one another and form chains; no two V share an anion. All the bonds between cations and anions together form isolated groups and chains.

A calculation below may use another cell or other axes, or relax the structure again.

## Magnetism of Be2VBr8, polymorph S65

These runs look for the magnetic ground state. They fix a Hubbard U, try several fillings of the open shells, and go on to compare spin orders where there are any to compare.

Starting structure, polymorph S65, as r²SCAN+rVV10 relaxed it
atoms  volume (Å³ an atom)
22     29.346

Our DFT code, linear response in r²SCAN+U, polymorph S65, in a first state, with U in = V 4.0 eV, cell repeated 2×2×1
Crystal: 88 atoms, lattice volume = 2582.476 Å³
V (atom 4 and its equivalents): n₀ = 3.4235, χ₀ = -0.6662 eV⁻¹, χ = -0.1619 eV⁻¹, U = 4.677 eV

Our DFT code, linear response in r²SCAN+U, polymorph S65, in the lowest state of the search below, with U in = V 4.68 eV, cell repeated 2×2×1
Crystal: 88 atoms, lattice volume = 2582.476 Å³
V (atom 4 and its equivalents): n₀ = 3.4370, χ₀ = -0.6022 eV⁻¹, χ = -0.1530 eV⁻¹, U = 4.866 eV

U by element, polymorph S65. The U used comes from the state before the last search, as the mean over that element's sites, and the last column is how far it moves when recalculated in that search's lowest state
element  U used (eV)  from             change (eV)
V        4.68         linear response  0.19

Occupation-matrix control in r²SCAN+U, polymorph S65, V with 2 electrons: 12 of 12 starts converged (the shell has 10 high-spin fillings), and the lowest 10 are listed
start               above lowest (eV an ion)  gap (eV)  moments (μB)
↑ z2 x2-y2, ↓ none  0.0000                    0.00      V +1.60,+1.60 Br |m| 0.00 to 0.15
↑ x2-y2 xy, ↓ none  0.0405                    1.31      V +1.31,+1.31
↑ yz x2-y2, ↓ none  0.0405                    1.32      V +1.31,+1.31
↑ z2 yz, ↓ none     0.0405                    1.31      V +1.31,+1.31
↑ xz x2-y2, ↓ none  0.0405                    1.32      V +1.31,+1.31
↑ xz yz, ↓ none     0.0405                    1.31      V +1.31,+1.31
↑ z2 xy, ↓ none     0.0972                    0.98      V +1.32,+1.32
↑ z2 xz, ↓ none     0.0972                    0.98      V +1.32,+1.32
↑ yz xy, ↓ none     0.8020                    0.57      V +1.27,+1.27
↑ xz xy, ↓ none     0.8020                    0.55      V +1.27,+1.27

Our DFT code, U-ramping in r²SCAN+U, polymorph S65 (some columns)
ramp step   1: up U = 0.0000 eV  F+E_penalty+E_count = -50916.67613054 eV  (n_scf = 22, accepted)
ramp step   2: up U = 0.2500 eV  F+E_penalty+E_count = -50916.19549987 eV  (n_scf = 11, accepted)
ramp step   3: up U = 0.5000 eV  F+E_penalty+E_count = -50915.71901619 eV  (n_scf = 11, accepted)
ramp step   4: up U = 1.0000 eV  F+E_penalty+E_count = -50914.77888336 eV  (n_scf = 14, accepted)
ramp step   5: up U = 1.5000 eV  F+E_penalty+E_count = -50913.85687200 eV  (n_scf = 14, accepted)
ramp step   6: up U = 2.2500 eV  F+E_penalty+E_count = -50912.51132760 eV  (n_scf = 15, accepted)
ramp step   7: up U = 3.0000 eV  F+E_penalty+E_count = -50911.21764498 eV  (n_scf = 16, accepted)
ramp step   8: up U = 3.7500 eV  F+E_penalty+E_count = -50909.98821366 eV  (n_scf = 16, accepted)
ramp step   9: up U = 4.5000 eV  F+E_penalty+E_count = -50908.83660691 eV  (n_scf = 18, accepted)
ramp step  10: up U = 4.6800 eV  F+E_penalty+E_count = -50908.57191235 eV  (n_scf = 14, accepted)

The routes to the ground state at that U, polymorph S65. Each is named for its start, which the run is free to leave. The fillings tried have the nominal charge's count of electrons, or one within an electron of it. Where none of them beat the state that the search began with, an element's lowest filling is that state's
route                          E (eV)        gap (eV)  moments (μB)
lowest of all                  -50908.57191  0.0       V +1.60,+1.60 Br |m| 0.00 to 0.15
each element's lowest filling  -50908.5719   0.0       V +1.61,+1.61 Br |m| 0.00 to 0.15
Our code's search              -50908.57191  0.0       V +1.60,+1.60 Br |m| 0.00 to 0.15
U-ramping                      -50908.57191  0.0       V +1.60,+1.60 Br |m| 0.00 to 0.15

Unlike fillings after relaxation of the cell and atoms in r²SCAN+U+D4, polymorph S65. The spin orders are calculated on filling 1
state      atoms  volume (Å³ an atom)  space group  E (eV)        gap (eV)  moments (μB)
filling 1  22     29.793               P2_12_12     -50910.55923  0.0       V +1.78,+1.78 Br |m| 0.00 to 0.18
filling 2  22     30.351               P2_12_12     -50910.34331  1.33      V +1.43,+1.43 Br |m| 0.00 to 0.11
filling 3  22     30.731               P2_12_12     -50910.30546  1.171     V -1.41,-1.41 Br |m| 0.00 to 0.11

The same in HSE06+D4, polymorph S65
state      E (eV)        gap (eV)  moments (μB)
filling 1  -50779.54485  0.0       V +1.32,+1.32
filling 2  -50780.37855  1.68      V +1.00,+1.00
filling 3  -50780.36096  1.637     V -1.00,-1.00

The primitive cell to which the supercells and wavevectors below refer, and its spins, polymorph S65
a =   5.5431  -0.0003   0.0010  (Å; length 5.543)
b =  -0.0003   5.4986   0.0002  (Å; length 5.499)
c =   0.0005   0.0008  21.5049  (Å; length 21.505)
element  fractional position   moment (μB)
V        0.7508 0.0459 0.1264  +1.78
V        0.2502 0.5456 0.8736  +1.78

Collinear spin orders in r²SCAN+U, polymorph S65: the lowest 14 of 27, each against parallel spins in its own supercell (rows of the matrix on the primitive cell)
supercell    spins     above parallel (meV a primitive cell)  gap (eV)
100/010/004  uuuuuuud  1.341                                  0.00
100/010/001  ud        5.376                                  0.00
101/010/004  uududdud  28.244                                 0.00
101/010/004  uuduudud  31.400                                 0.00
101/010/004  uuuudddd  32.093                                 0.00
101/010/004  uuuuuddd  35.422                                 0.00
100/011/004  uuuudddd  43.623                                 0.00
100/011/004  uuuududd  45.210                                 0.00
100/011/004  uuuddddu  46.759                                 0.00
101/010/003  ududdu    47.249                                 0.00
101/010/003  uuuudd    47.983                                 0.00
100/011/004  uuududdu  48.386                                 0.00
100/011/002  uuud      60.858                                 0.00
101/011/004  uududdud  64.459                                 0.08

The order that is called the lowest from here on, polymorph S65
uu in 100/010/001

Heisenberg fit, E = −Σ J s·s′ over pairs of unit spins within 13.55 Å, polymorph S65: 27 orders, rms energy 86.225 meV, rms miss of an order that is left out 13.413 meV
pair  distance (Å)  pairs a cell  J (meV)         error (meV)
V–V   5.50–5.50     2             28.039          1.844
V–V   5.54–5.54     2             17.583          1.817
V–V   6.69–6.70     4             0.221           1.174
V–V   7.81–7.81     4             0.156           1.010
V–V   10.26–10.26   4             not determined
V–V   10.30–10.31   4             not determined
V–V   11.00–11.00   2             not determined
V–V   11.09–11.09   2             not determined
V–V   12.31–12.32   4             not determined
V–V   12.37–12.38   4             not determined
V–V   12.91–12.92   4             not determined

Our DFT code, HSE06, polymorph S65, the lowest order, run in supercell 100/010/004
Crystal: 88 atoms, lattice volume = 2621.816 Å³
Magnetization: 8.0000 μB (296.0000 up, 288.0000 down)
Absolute magnetization: 16.9102 μB (∫|ρ↑−ρ↓|, with the PAW one-centre terms)
E sigma→0 (E₀):  -203101.389613 eV

Our DFT code, HSE06, polymorph S65, a rival (uuuuuuud in 100/010/004), run in supercell 100/010/004
Crystal: 88 atoms, lattice volume = 2621.816 Å³
Magnetization: 6.0000 μB (295.0000 up, 289.0000 down)
Absolute magnetization: 16.8960 μB (∫|ρ↑−ρ↓|, with the PAW one-centre terms)
E sigma→0 (E₀):  -203101.390601 eV

Classical Monte Carlo on the fitted couplings, without anisotropy, polymorph S65. Those that aren't determined keep the damped fit's own values. The order parameter m is the root of the spins' share in their strongest wavevector, and the other columns are the largest cell's. χ is from the net moment's mean square with nothing subtracted, so in a cell with a net moment it grows with the cell
T (K)  m, 400 spins  m, 1568 spins  m, 3200 spins  C (k_B a spin)  χ (μB/T a spin)  net moment / saturation  wavevector
26.8   0.899         0.685          0.704          0.90            42               0.702                    0 0 0
35.5   0.791         0.656          0.671          0.92            12.8             0.442                    0 0 0.25
47.2   0.790         0.631          0.700          1.05            3.35             0.256                    0 0 0.5
58.3   0.736         0.671          0.667          1.16            8.38             0.451                    0 0 0.25
77     0.726         0.573          0.665          1.24            2.12             0.258                    0 0 0.25
95.7   0.685         0.550          0.551          1.31            3.15             0.357                    0 0 0.25
127    0.604         0.505          0.516          1.12            0.945            0.218                    0 0 0.25
157    0.501         0.421          0.347          1.75            1.25             0.289                    0 0 0
208    0.338         0.228          0.165          1.22            0.0642           0.071                    0 0 0.25
276    0.241         0.145          0.108          0.66            0.0152           0.040                    0 0 0.25
342    0.209         0.123          0.091          0.41            0.00746          0.031                    0.05 0 0.5

Peaks in that Monte Carlo, polymorph S65
spins  peak of m's variance (K)  maximum of smoothed C (K)  its height (k_B a spin)
400    58.96                     181                        1.76
1568   14.1                      168                        1.65
3200   86.86                     168                        1.78
peak of m's variance for 8 sets of couplings drawn from the fit's errors, each cooled through half as many temperatures, 400 spins (K): 52.09, 47.23, 32.8, 35.28, 21.51, 20.47, 43.99, 34.51
their standard deviation (K): 11.42
m at the lowest temperature (2 K), from the smallest cell to the largest: 0.974, 0.661, 0.790
the largest cell's strongest wavevector at the 41 temperatures below the peak: 0 0 0.25 at 29; 0 0 0 at 8; 0 0 0.5 at 4
its highest m there: 0.846
changes of that wavevector where m > 0.7: 17.51–18.8 K, [0.0, 0.0, 0.25] to [0.0, 0.0, 0.0]; 33.11–38.14 K, [0.0, 0.0, 0.0] to [0.0, 0.0, 0.25]; 38.14–47.16 K, [0.0, 0.0, 0.25] to [0.0, 0.0, 0.5]; 47.16–62.59 K, [0.0, 0.0, 0.5] to [0.0, 0.0, 0.25]

The lowest order after its own relaxation in r²SCAN+U+D4, polymorph S65
state         atoms  volume (Å³ an atom)  space group  E (eV)        gap (eV)  moments (μB)
lowest order  22     29.793               P2_12_12     -50910.55923  0.0       V +1.78,+1.78 Br |m| 0.00 to 0.18



Our DFT code, the lowest of the runs with spin–orbit coupling, polymorph S65. Fully relativistic potentials give this energy a zero of its own.
r²SCAN+U gives a shell that isn't half full too little orbital moment, in an f shell by several times, so its orbital and total moments here are unreliable
Magnetization: |M| = 2.0657 μB,  M = (-0.0002, +0.0001, +2.0657) μB
E sigma→0 (E₀):  -50852.201707 eV
--- Hubbard shell moments (per corrected site; Tr N in electrons; μ in μ_B) ---
  shell 0 (V): Tr N=3.3280  μ_S=(-0.0000, +0.0000, +2.1070)  μ_L=(-0.0001, +0.0001, -0.0549)  μ=(-0.0002, +0.0001, +2.0521)
  shell 1 (V): Tr N=3.3282  μ_S=(+0.0000, +0.0000, +2.1066)  μ_L=(+0.0002, +0.0000, -0.0548)  μ=(+0.0002, +0.0000, +2.0518)

On the structure relaxed in HSE06+D4, polymorph S65 (22 atoms, P2_12_12, 29.923 Å³ an atom). The gaps are between the points of a coarse k-mesh, and so are upper limits
method and order        E (eV)        gap (eV)  net moment (μB)  moments (μB)
HSE06+D4, lowest order  -50780.53153  1.709     2.0              V +0.95,+0.95
before this relaxation a finer mesh gave this order a much smaller gap or none, so these gaps may come from the mesh

The lowest order's own cell after that relaxation, and its moments over 0.3 μB, polymorph S65
a =   5.6356  -0.0000   0.0004  (Å; length 5.636)
b =  -0.0000   5.5089   0.0001  (Å; length 5.509)
c =  -0.0019   0.0004  21.2042  (Å; length 21.204)
element  fractional position   moment (μB)
V        0.7503 0.0457 0.1270  +0.95
V        0.2503 0.5457 0.8728  +0.95

### Limits

An order is the lowest only among the collinear ones that were tried, and on the one state of the open shells that they started from. Any temperature is for classical spins with fitted couplings. For an open f shell that isn't half filled, those leave out the shell's large anisotropy, and the temperature is no prediction.

## Charges and bonding of Be2VBr8 in polymorph S65

It is one ordered structure, in space group P21212.

Bader's analysis divides space at the surfaces across which the electron density has no gradient, so that each nucleus has a basin. The basins were found in the density of all electrons, rebuilt from the projector-augmented waves, with the weights of Yu and Trinkle in critic2. The smooth valence density was then added up in them, since a grid can't resolve the cusps at the nuclei.

The cell has 22 atoms, and these vectors in Å, which fix the axes x, y and z and all fractional coordinates: a₁ = (5.5279, 0.0000, 0.0005); a₂ = (0.0000, 5.5496, 0.0000); a₃ = (-0.0016, 0.0000, 21.0454). The density is that of r²SCAN+rVV10 in VASP at 600 eV, on a 4×4×1 mesh of k-points, and is tabulated on a grid of 80×80×320 points. A Hubbard U − J of 1.9 eV on the d shell of V is added, as calculated in VASP for this composition, chosen within the range tried to match half of HSE06's gap, and the structure is kept as it was relaxed, without a U and with the relaxation's own spins. The spins are in the lowest collinear order that was found for a cell of 22 atoms, with all parallel.

```
       N       E                     dE             d eps       ncg     rms          rms(c)
DAV:   1     0.170343085392E+04    0.17034E+04   -0.61371E+04  3584   0.150E+03
DAV:   2    -0.937765634629E+01   -0.17128E+04   -0.16279E+04  6040   0.622E+02
DAV:   3    -0.312323370344E+03   -0.30295E+03   -0.29951E+03  6432   0.277E+02
DAV:   4    -0.326170927689E+03   -0.13848E+02   -0.13694E+02  5872   0.760E+01
DAV:   5    -0.326799464024E+03   -0.62854E+00   -0.61126E+00  6400   0.210E+01
DAV:   6    -0.326837677951E+03   -0.38214E-01   -0.36340E-01  5936   0.306E+00    0.249E+01
DAV:   7    -0.277323123887E+03    0.49515E+02   -0.34468E+01  6384   0.566E+01    0.118E+01
DAV:   8    -0.277705998759E+03   -0.38287E+00   -0.55903E+00  6576   0.250E+01    0.103E+01
DAV:   9    -0.278098197039E+03   -0.39220E+00   -0.11388E+00  6376   0.228E+01    0.877E+00
DAV:  10    -0.278073520175E+03    0.24677E-01   -0.12485E+00  6424   0.167E+01    0.425E+00
DAV:  11    -0.278238282127E+03   -0.16476E+00   -0.53046E-01  6112   0.465E+00    0.296E+00
DAV:  12    -0.278249337676E+03   -0.11056E-01   -0.95547E-02  6480   0.495E+00    0.132E+00
DAV:  13    -0.278260923362E+03   -0.11586E-01   -0.64134E-02  6320   0.351E+00    0.465E-01
DAV:  14    -0.278264194718E+03   -0.32714E-02   -0.16092E-02  6264   0.882E-01    0.323E-01
DAV:  15    -0.278267125760E+03   -0.29310E-02   -0.13381E-02  6152   0.681E-01    0.287E-01
DAV:  16    -0.278268170085E+03   -0.10443E-02   -0.25690E-03  6112   0.259E-01    0.284E-01
DAV:  17    -0.278268701424E+03   -0.53134E-03   -0.64006E-04  4088   0.137E-01    0.286E-01
DAV:  18    -0.278268591179E+03    0.11024E-03   -0.49477E-05  3584   0.468E-02    0.284E-01
DAV:  19    -0.278266314160E+03    0.22770E-02   -0.85524E-03  5680   0.426E-01    0.262E-01
DAV:  20    -0.278257047037E+03    0.92671E-02   -0.96111E-02  5800   0.148E+00    0.263E-01
DAV:  21    -0.278252410289E+03    0.46367E-02   -0.99391E-02  6256   0.157E+00    0.297E-01
DAV:  22    -0.278253662621E+03   -0.12523E-02   -0.80681E-03  6352   0.449E-01    0.291E-01
DAV:  23    -0.278251232205E+03    0.24304E-02   -0.55791E-02  5992   0.116E+00    0.304E-01
DAV:  24    -0.278253263757E+03   -0.20316E-02   -0.67373E-03  5816   0.452E-01    0.296E-01
DAV:  25    -0.278253538170E+03   -0.27441E-03   -0.51314E-04  4768   0.141E-01    0.275E-01
DAV:  26    -0.278251189398E+03    0.23488E-02   -0.59962E-02  6056   0.120E+00    0.227E-01
DAV:  27    -0.278251954066E+03   -0.76467E-03   -0.43022E-03  6176   0.307E-01    0.225E-01
DAV:  28    -0.278252397698E+03   -0.44363E-03   -0.29513E-03  5320   0.264E-01    0.233E-01
DAV:  29    -0.278252266854E+03    0.13084E-03   -0.39183E-04  3336   0.110E-01    0.223E-01
DAV:  30    -0.278251492768E+03    0.77409E-03   -0.76847E-02  6160   0.137E+00    0.112E-01
DAV:  31    -0.278251271634E+03    0.22113E-03   -0.59996E-02  6288   0.118E+00    0.121E-01
DAV:  32    -0.278249433240E+03    0.18384E-02   -0.71875E-02  6072   0.134E+00    0.205E-01
DAV:  33    -0.278250436367E+03   -0.10031E-02   -0.20977E-03  4968   0.280E-01    0.197E-01
DAV:  34    -0.278250571529E+03   -0.13516E-03   -0.92824E-04  4920   0.163E-01    0.197E-01
DAV:  35    -0.278250584005E+03   -0.12476E-04   -0.89855E-04  4888   0.168E-01    0.177E-01
DAV:  36    -0.278251308607E+03   -0.72460E-03   -0.41950E-03  5960   0.430E-01    0.109E-01
DAV:  37    -0.278250608390E+03    0.70022E-03   -0.60325E-02  6072   0.131E+00    0.201E-01
DAV:  38    -0.278251083869E+03   -0.47548E-03   -0.40443E-02  5960   0.102E+00    0.103E-01
DAV:  39    -0.278251412776E+03   -0.32891E-03   -0.12332E-03  5848   0.197E-01    0.132E-01
DAV:  40    -0.278251259299E+03    0.15348E-03   -0.19221E-03  4912   0.237E-01    0.121E-01
DAV:  41    -0.278251184443E+03    0.74856E-04   -0.10393E-03  5496   0.172E-01    0.118E-01
DAV:  42    -0.278251124648E+03    0.59796E-04   -0.17490E-04  3616   0.702E-02    0.121E-01
DAV:  43    -0.278251001815E+03    0.12283E-03   -0.45372E-05  3352   0.404E-02    0.132E-01
DAV:  44    -0.278250827680E+03    0.17413E-03   -0.21729E-04  3488   0.785E-02    0.141E-01
DAV:  45    -0.278250716627E+03    0.11105E-03   -0.18350E-04  3960   0.722E-02    0.146E-01
DAV:  46    -0.278250670914E+03    0.45713E-04   -0.83851E-05  3016   0.456E-02    0.148E-01
DAV:  47    -0.278250657205E+03    0.13709E-04   -0.14057E-05  2600   0.283E-02    0.149E-01
DAV:  48    -0.278250621736E+03    0.35468E-04   -0.34398E-05  2312   0.390E-02    0.149E-01
DAV:  49    -0.278250617636E+03    0.41007E-05   -0.68283E-06  2592   0.242E-02
   1 F= -.27825062E+03 E0= -.27825062E+03  d E =-.105185E-15  mag=     2.0000
```

This is critic2's table, with the atoms in order of atomic number. Volumes are in bohr³, each of 0.14818 Å³. The last column has the valence electrons in each basin, and the columns cp, ncp and mult, which label the sites, aren't used. Nor are Pop and Lap, the sums of the whole density and its Laplacian, which the cusps spoil.

```
* Integrated atomic properties
# Integrable properties 1 to 4
# Id   cp   ncp   Name  Z   mult     Volume            Pop             Lap          electrons
  1    1    1      Be   4   --   1.46150668E+01  2.32370472E+00  6.87427173E-03  3.32653274E-01
  2    2    1      Be   4   --   1.46150668E+01  2.32370472E+00  6.87427173E-03  3.32653274E-01
  3    3    2      Be   4   --   1.45844189E+01  2.32521011E+00  6.98091175E-03  3.32777926E-01
  4    4    2      Be   4   --   1.45844189E+01  2.32521011E+00  6.98091175E-03  3.32777926E-01
  5    5    3      V    23  --   7.26830413E+01  2.05273937E+01  2.72052226E-02  1.13099813E+01
  6    6    3      V    23  --   7.26830413E+01  2.05273937E+01  2.72052226E-02  1.13099813E+01
  7    7    4      Br   35  --   2.60203867E+02  3.46267713E+01 -1.77628249E-02  7.83360997E+00
  8    8    4      Br   35  --   2.60203867E+02  3.46267713E+01 -1.77628249E-02  7.83360997E+00
  9    9    5      Br   35  --   2.57837281E+02  3.48838678E+01  5.30242873E-03  7.42181735E+00
  10   10   5      Br   35  --   2.57837281E+02  3.48838678E+01  5.30242875E-03  7.42181735E+00
  11   11   6      Br   35  --   2.59291588E+02  3.42291800E+01  1.05053895E-02  7.83135327E+00
  12   12   6      Br   35  --   2.59291588E+02  3.42291800E+01  1.05053895E-02  7.83135327E+00
  13   13   7      Br   35  --   2.57829271E+02  3.42302125E+01 -1.25358127E-02  7.42178997E+00
  14   14   7      Br   35  --   2.57829271E+02  3.42302125E+01 -1.25358127E-02  7.42178997E+00
  15   15   8      Br   35  --   2.59310657E+02  3.42836980E+01  1.12380748E-02  7.83132957E+00
  16   16   8      Br   35  --   2.59310657E+02  3.42836980E+01  1.12380748E-02  7.83132957E+00
  17   17   9      Br   35  --   2.60937630E+02  3.41597113E+01 -2.54572805E-02  7.42555286E+00
  18   18   9      Br   35  --   2.60937630E+02  3.41597113E+01 -2.54572805E-02  7.42555286E+00
  19   19   10     Br   35  --   2.60209302E+02  3.44356546E+01 -1.88409592E-02  7.83361242E+00
  20   20   10     Br   35  --   2.60209302E+02  3.44356546E+01 -1.88409593E-02  7.83361242E+00
  21   21   11     Br   35  --   2.60926911E+02  3.42217110E+01  6.49057823E-03  7.42552144E+00
  22   22   11     Br   35  --   2.60926911E+02  3.42217110E+01  6.49057823E-03  7.42552144E+00
------------------------------------------------------------------------------------------------
  Sum                            4.35685807E+03  6.00494230E+02 -1.42471148E-11  1.45999999E+02
```

critic2 took 6.7 s, reading the grids included, with 16 threads (AMD EPYC).

The basins hold 146.000 of the cell's 146 valence electrons, and fill 645.62 of its 645.62 Å³. An atom's charge is the valence count that the calculation gives it, less the electrons N in its basin. Its radius is that of a sphere of the basin's volume.

The moments are sums of VASP's spin density in soft-edged spheres round the atoms, as large as can be without overlapping (radii V 1.04 Å). They miss the spin between the spheres, so they can lie below VASP's projected moments.

| Site | Atoms | Fractional position | Valence | N | Charge (e) | Volume (Å³) | Radius (Å) | Moment in a sphere (μB) |
| --- | --- | --- | --- | --- | --- | --- | --- | --- |
| Be1 | 2 | 0.250 0.046 0.377 | 2 | 0.333 | +1.667 | 2.17 | 0.80 | 0.00, 0.00 |
| Be2 | 2 | 0.750 0.046 0.623 | 2 | 0.333 | +1.667 | 2.16 | 0.80 | 0.00, 0.00 |
| V | 2 | 0.750 0.045 0.127 | 13 | 11.310 | +1.690 | 10.77 | 1.37 | +0.99, +0.99 |
| Br1 | 2 | 0.967 0.296 0.566 | 7 | 7.834 | -0.834 | 38.56 | 2.10 | 0.00, 0.00 |
| Br2 | 2 | 0.015 0.786 0.936 | 7 | 7.422 | -0.422 | 38.21 | 2.09 | -0.02, -0.02 |
| Br3 | 2 | 0.533 0.295 0.680 | 7 | 7.831 | -0.831 | 38.42 | 2.09 | 0.00, 0.00 |
| Br4 | 2 | 0.486 0.304 0.936 | 7 | 7.422 | -0.422 | 38.21 | 2.09 | -0.02, -0.02 |
| Br5 | 2 | 0.033 0.297 0.320 | 7 | 7.831 | -0.831 | 38.43 | 2.09 | 0.00, 0.00 |
| Br6 | 2 | 0.016 0.301 0.811 | 7 | 7.426 | -0.426 | 38.67 | 2.10 | -0.02, -0.02 |
| Br7 | 2 | 0.533 0.795 0.566 | 7 | 7.834 | -0.834 | 38.56 | 2.10 | 0.00, 0.00 |
| Br8 | 2 | 0.516 0.289 0.189 | 7 | 7.426 | -0.426 | 38.67 | 2.10 | -0.02, -0.02 |

For an error bar the charges were found again in r²SCAN+U with lighter settings: 500 eV, a 2×2×1 mesh, a grid of 72×72×250 points and no rVV10.

```
* Integrated atomic properties
# Integrable properties 1 to 4
# Id   cp   ncp   Name  Z   mult     Volume            Pop             Lap          electrons
  1    1    1      Be   4   --   1.49006805E+01  2.33122788E+00  1.37489700E-02  3.37854994E-01
  2    2    1      Be   4   --   1.49006805E+01  2.33122788E+00  1.37489700E-02  3.37854994E-01
  3    3    2      Be   4   --   1.48683263E+01  2.32809138E+00  1.41236217E-02  3.37971420E-01
  4    4    2      Be   4   --   1.48683263E+01  2.32809138E+00  1.41236217E-02  3.37971420E-01
  5    5    3      V    23  --   7.27903270E+01  2.16003566E+01 -4.97016159E-03  1.13152737E+01
  6    6    3      V    23  --   7.27903270E+01  2.16003566E+01 -4.97016160E-03  1.13152737E+01
  7    7    4      Br   35  --   2.60075528E+02  3.41766947E+01 -1.44658241E-02  7.83126753E+00
  8    8    4      Br   35  --   2.60075528E+02  3.41766947E+01 -1.44658241E-02  7.83126753E+00
  9    9    5      Br   35  --   2.57815473E+02  3.45547389E+01 -4.60729761E-02  7.42040571E+00
  10   10   5      Br   35  --   2.57815473E+02  3.45547389E+01 -4.60729757E-02  7.42040571E+00
  11   11   6      Br   35  --   2.59147108E+02  3.49570047E+01 -6.49123138E-02  7.82912415E+00
  12   12   6      Br   35  --   2.59147108E+02  3.49570047E+01 -6.49123137E-02  7.82912415E+00
  13   13   7      Br   35  --   2.57811401E+02  4.64572571E+01  4.98962661E-02  7.42039381E+00
  14   14   7      Br   35  --   2.57811401E+02  4.64572571E+01  4.98962667E-02  7.42039381E+00
  15   15   8      Br   35  --   2.59166417E+02  3.44690056E+01 -8.88864760E-02  7.82909693E+00
  16   16   8      Br   35  --   2.59166417E+02  3.44690056E+01 -8.88864761E-02  7.82909693E+00
  17   17   9      Br   35  --   2.60893943E+02  3.42703499E+01  1.04771511E-01  7.42370127E+00
  18   18   9      Br   35  --   2.60893943E+02  3.42703499E+01  1.04771511E-01  7.42370127E+00
  19   19   10     Br   35  --   2.60080558E+02  3.41906956E+01 -4.95551935E-03  7.83125975E+00
  20   20   10     Br   35  --   2.60080558E+02  3.41906956E+01 -4.95551921E-03  7.83125975E+00
  21   21   11     Br   35  --   2.60879273E+02  3.69062406E+01  4.17229013E-02  7.42365142E+00
  22   22   11     Br   35  --   2.60879273E+02  3.69062406E+01  4.17229019E-02  7.42365142E+00
------------------------------------------------------------------------------------------------
  Sum                            4.35685807E+03  6.32483326E+02 -5.82615206E-12  1.46000001E+02
```

critic2 took 4.5 s, reading the grids included, with 16 threads (AMD EPYC).

The error bar is the size of the change in each element's mean. It covers the settings, but neither the functional nor the choice of how to divide space.

| Element | First run (e) | Lighter settings (e) | ± |
| --- | --- | --- | --- |
| Be | +1.667 | +1.662 | 0.005 |
| V | +1.690 | +1.685 | 0.005 |
| Br | -0.628 | -0.626 | 0.002 |

Hirshfeld's rule divides space otherwise. It shares the density at each point among the atoms in proportion to their free, neutral densities, and usually gives smaller charges. Here it was applied to the smooth valence density of the first run.

```
* Integrated atomic properties
# Integrable properties 1 to 4
# Id   cp   ncp   Name  Z   mult     Volume            Pop             Lap          electrons
  1    1    1      Be   4   --   1.04606368E+02  3.88858956E+00  2.19746038E+00  1.87814901E+00
  2    2    1      Be   4   --   1.04606368E+02  3.88858956E+00  2.19746038E+00  1.87814901E+00
  3    3    2      Be   4   --   1.04671996E+02  3.89128967E+00  2.19776363E+00  1.87943876E+00
  4    4    2      Be   4   --   1.04671996E+02  3.89128967E+00  2.19776363E+00  1.87943876E+00
  5    5    3      V    23  --   1.98571604E+02  2.19674838E+01  2.15386888E+00  1.26859038E+01
  6    6    3      V    23  --   1.98571604E+02  2.19674838E+01  2.15386888E+00  1.26859038E+01
  7    7    4      Br   35  --   2.15086202E+02  3.38440372E+01 -1.09939797E+00  7.06052876E+00
  8    8    4      Br   35  --   2.15086202E+02  3.38440372E+01 -1.09939797E+00  7.06052876E+00
  9    9    5      Br   35  --   2.26664097E+02  3.45240883E+01 -5.37866502E-01  7.07810676E+00
  10   10   5      Br   35  --   2.26664097E+02  3.45240883E+01 -5.37866502E-01  7.07810676E+00
  11   11   6      Br   35  --   2.14662343E+02  3.34465880E+01 -1.09981188E+00  7.05852712E+00
  12   12   6      Br   35  --   2.14662343E+02  3.34465880E+01 -1.09981188E+00  7.05852712E+00
  13   13   7      Br   35  --   2.26652351E+02  3.38704299E+01 -5.37933627E-01  7.07808008E+00
  14   14   7      Br   35  --   2.26652351E+02  3.38704299E+01 -5.37933627E-01  7.07808008E+00
  15   15   8      Br   35  --   2.14678870E+02  3.35011125E+01 -1.09968821E+00  7.05850979E+00
  16   16   8      Br   35  --   2.14678870E+02  3.35011125E+01 -1.09968821E+00  7.05850979E+00
  17   17   9      Br   35  --   2.28869374E+02  3.37992534E+01 -5.37731754E-01  7.08109462E+00
  18   18   9      Br   35  --   2.28869374E+02  3.37992534E+01 -5.37731754E-01  7.08109462E+00
  19   19   10     Br   35  --   2.15090227E+02  3.36529168E+01 -1.09932315E+00  7.06052691E+00
  20   20   10     Br   35  --   2.15090227E+02  3.36529168E+01 -1.09932315E+00  7.06052691E+00
  21   21   11     Br   35  --   2.28875603E+02  3.38613259E+01 -5.37339787E-01  7.08113373E+00
  22   22   11     Br   35  --   2.28875603E+02  3.38613259E+01 -5.37339787E-01  7.08113373E+00
------------------------------------------------------------------------------------------------
  Sum                            4.35685807E+03  6.00494230E+02 -3.48737927E-10  1.45999999E+02
```

critic2 took 10.9 s, reading the grids included, with 16 threads (AMD EPYC).

| Element | Valence | Mean N | Hirshfeld charge (e) | Bader charge (e) |
| --- | --- | --- | --- | --- |
| Be | 2 | 1.879 | +0.121 | +1.667 |
| V | 13 | 12.686 | +0.314 | +1.690 |
| Br | 7 | 7.070 | -0.070 | -0.628 |

The nominal charges are oxidation states that were assumed with the composition, and not calculated, so they need not be this structure's. Against them the mean Bader charges are Be +1.67 for +2 (83%), V +1.69 for +4 (42%) and Br -0.63 for -1 (63%).

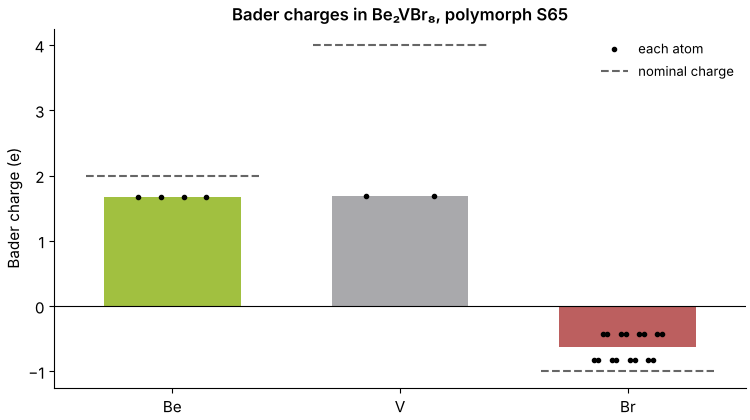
The Bader charge of each atom (dots) and each element's mean (bars), with the assumed nominal charges (dashed).

Neighbours are pairs with no third atom in the sphere that they span, and within 1.2 times either atom's nearest distance, with each distance scaled by the two covalent radii. A contact with under a fifth of the density of the densest one between the same elements is left out, as is one whose line dips twice. Along each pair's straight line the density of all electrons was interpolated, and its least value found. That lies close to the bond critical point of an unbent bond. It is low where closed shells touch, and higher where electrons are shared. Its place divides the distance into two radii.

| Pair | Distance (Å) | In the cell | Least density (e/Å³) | First radius (Å) | Second radius (Å) |
| --- | --- | --- | --- | --- | --- |
| V–Br2 | 2.283 | 2 | 0.644 | 1.03 | 1.26 |
| V–Br8 | 2.283 | 2 | 0.644 | 1.03 | 1.26 |
| V–Br4 | 2.283 | 2 | 0.645 | 1.03 | 1.26 |
| V–Br6 | 2.283 | 2 | 0.644 | 1.03 | 1.26 |
| Be2–Br5 | 2.192 | 2 | 0.327 | 0.64 | 1.56 |
| Be2–Br1 | 2.192 | 2 | 0.327 | 0.64 | 1.56 |
| Be2–Br3 | 2.192 | 2 | 0.327 | 0.64 | 1.56 |
| Be2–Br7 | 2.192 | 2 | 0.327 | 0.64 | 1.56 |
| Be1–Br1 | 2.193 | 2 | 0.327 | 0.64 | 1.56 |
| Be1–Br7 | 2.193 | 2 | 0.327 | 0.64 | 1.56 |
| Be1–Br3 | 2.194 | 2 | 0.327 | 0.64 | 1.56 |
| Be1–Br5 | 2.194 | 2 | 0.327 | 0.64 | 1.56 |

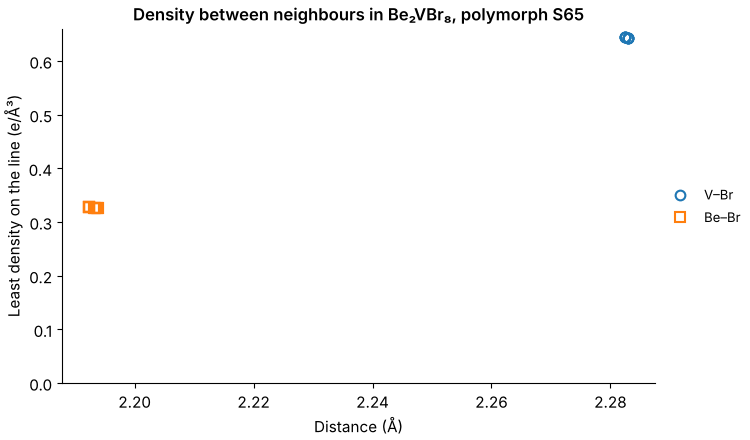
The least electron density on the straight line between each pair of neighbours, against their distance.

This is the density in e/Å³ along the densest contact of each pair of elements, against the share of the way from the first atom to the second.

| Share | V–Br, 2.28 Å | Be–Br, 2.19 Å |
| --- | --- | --- |
| 0.15 | 12.2 | 2.34 |
| 0.20 | 7.78 | 0.707 |
| 0.25 | 4.05 | 0.368 |
| 0.30 | 1.99 | 0.329 |
| 0.35 | 1.08 | 0.365 |
| 0.40 | 0.728 | 0.43 |
| 0.45 | 0.645 | 0.519 |
| 0.50 | 0.693 | 0.645 |
| 0.55 | 0.826 | 0.819 |
| 0.60 | 1.02 | 1.05 |
| 0.65 | 1.29 | 1.35 |
| 0.70 | 1.73 | 1.87 |
| 0.75 | 2.91 | 3.39 |
| 0.80 | 8.03 | 9.84 |
| 0.85 | 31 | 36.4 |

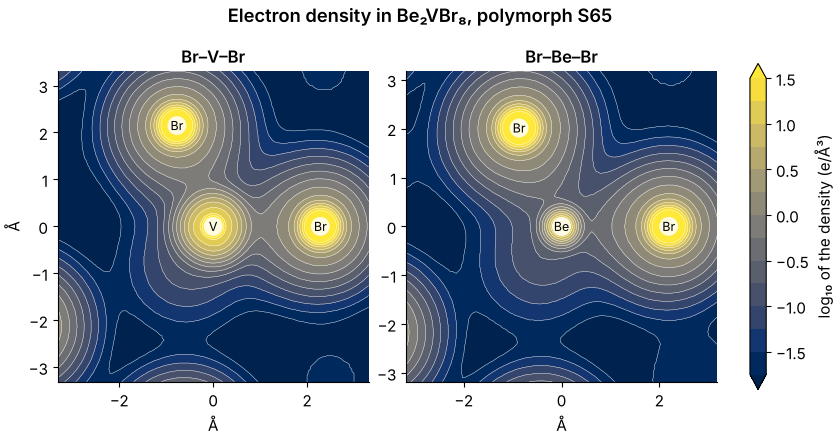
The density of all electrons in planes through Br–V–Br and Br–Be–Br, with contours a quarter of a decade apart. Atoms within 0.35 Å of a plane are labelled.

The electron localisation function, ELF, is near 1 where electrons pair, 0.5 in a uniform gas, and near 0 between closed shells. It was found from the smooth valence orbitals, as the mean of the two spins', on a grid of 36×36×126 points, so it is only qualitative near a nucleus, and means nothing inside the cores. These are its values along the same lines.

| Share | V–Br | Be–Br |
| --- | --- | --- |
| 0.25 | 0.67 | 0.46 |
| 0.30 | 0.48 | 0.69 |
| 0.35 | 0.27 | 0.81 |
| 0.40 | 0.22 | 0.85 |
| 0.45 | 0.35 | 0.87 |
| 0.50 | 0.59 | 0.88 |
| 0.55 | 0.76 | 0.88 |
| 0.60 | 0.83 | 0.88 |
| 0.65 | 0.84 | 0.86 |
| 0.70 | 0.82 | 0.83 |
| 0.75 | 0.77 | 0.77 |

| Pair | Mean ELF where the density is least |
| --- | --- |
| V–Br | 0.35 |
| Be–Br | 0.65 |

Only the outer shell of Be counts in this ELF, which raises it beside that element even where a bond is ionic. A high value there doesn't show covalent bonding.

Its maxima above 0.6 that lie over 0.45 Å from every nucleus mark bonding pairs, lone pairs, or the closed outer shell of an anion or a cation. One this close to a heavy atom can lie inside its core. In a void with almost no density the function is unreliable. Those over 0.5 Å beyond the nearest atom's covalent radius aren't listed. This is the highest beside each site.

| Nearest site | ELF | Fractional position | Distance (Å) | Next nearest | Its distance (Å) |
| --- | --- | --- | --- | --- | --- |
| Br1 | 0.92 | 0.111 0.306 0.579 | 0.85 | Be1 | 2.57 |
| Br7 | 0.92 | 0.611 0.306 0.421 | 0.85 | Be2 | 2.57 |
| Br5 | 0.92 | 0.111 0.806 0.667 | 0.84 | Be2 | 2.57 |
| Br3 | 0.92 | 0.611 0.806 0.333 | 0.84 | Be1 | 2.57 |
| Br4 | 0.91 | 0.583 0.694 0.048 | 0.80 | V | 2.72 |
| Br8 | 0.91 | 0.417 0.917 0.802 | 0.83 | V | 2.72 |
| Br2 | 0.91 | 0.917 0.417 0.056 | 0.84 | V | 2.71 |
| Br6 | 0.91 | 0.083 0.194 0.794 | 0.79 | V | 2.73 |
| V | 0.81 | 0.278 0.611 0.889 | 0.52 | Br2 | 2.01 |

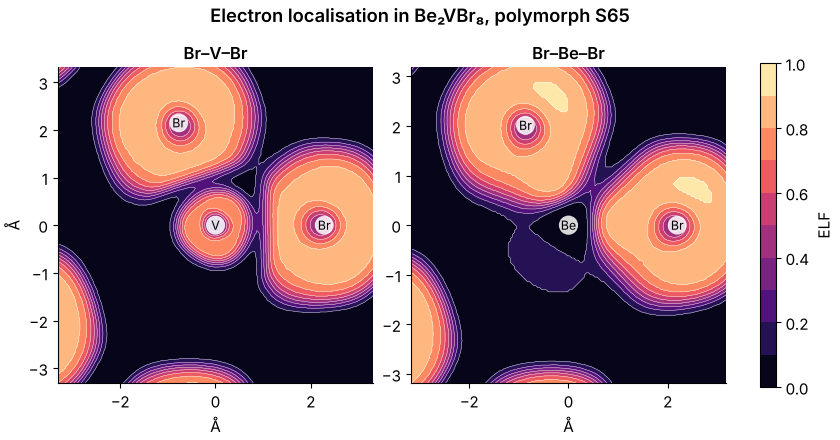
The electron localisation function of the valence electrons in planes through Br–V–Br and Br–Be–Br. Atoms within 0.35 Å of a plane are labelled, and values inside their cores mean nothing. Any specks or ragged edges where the density is low are numerical noise.

VASP averages an electron's electrostatic energy in the smooth density over a small sphere round each nucleus. Between atoms of one element, a lower energy tends to bind the core electrons more tightly. It isn't a core level, which also feels exchange and correlation, and the true shape of the atom's own shells inside its sphere. So calculated core levels can split by more or less. These are VASP's values in eV, with the atoms in order of atomic number.

```
 average (electrostatic) potential at core
       1 -40.2077       2 -40.2077       3 -40.2035       4 -40.2035       5-107.2783
       6-107.2783       7 -69.5659       8 -69.5659       9 -69.5869      10 -69.5869
      11 -69.5612      12 -69.5612      13 -69.5872      14 -69.5872      15 -69.5615
      16 -69.5615      17 -69.5840      18 -69.5840      19 -69.5660      20 -69.5660
      21 -69.5832      22 -69.5832
```

| Site | Energy at the core (eV) | Below the element's mean (eV) | Madelung potential of the Bader charges (V) | Of the nominal charges (V) |
| --- | --- | --- | --- | --- |
| Be1 | -40.208 | 0.00 | -12.10 | -15.49 |
| Be2 | -40.203 | 0.00 | -12.14 | -15.58 |
| V | -107.278 | 0.00 | -12.76 | -28.53 |
| Br1 | -69.566 | -0.01 | +9.98 | +11.00 |
| Br2 | -69.587 | +0.01 | +3.86 | +10.79 |
| Br3 | -69.561 | -0.01 | +9.90 | +11.00 |
| Br4 | -69.587 | +0.01 | +3.86 | +10.79 |
| Br5 | -69.561 | -0.01 | +9.90 | +10.99 |
| Br6 | -69.584 | +0.01 | +3.97 | +10.84 |
| Br7 | -69.566 | -0.01 | +9.98 | +11.00 |
| Br8 | -69.583 | +0.01 | +3.97 | +10.84 |

The Madelung potentials are Ewald sums over point charges at the other nuclei. A higher one binds electrons more tightly, but it leaves out the atom's own charge and the shapes of its neighbours, so it need not follow small shifts. Their energy, E = ½ Σ qV, is -4.62 eV per atom with the Bader charges and -11.98 with the nominal ones.

## Thermal expansion and heat capacity of polymorph S65

The phonons here are calculated in the learned interatomic potential that was used for the structure search.

A harmonic crystal doesn't expand. A real one does because its frequencies change with strain, so that straining it can lower the phonons' free energy at the cost of some elastic energy. Two routes are taken. The first expands to first order about the static structure, which gives every direction. The second finds the least of the free energy over several volumes, which also gives the bulk modulus against temperature, but it keeps the static shape of the cell at each volume. Neither includes the change of frequency that the phonons' own amplitudes bring.

### Polymorph S65

The structure (P2_12_12, 22 atoms) was taken from DFT and relaxed again in the learned potential, since phonons need a structure at rest in the forces that are used. Its volume went from 29.346 to 28.863 Å³ per atom, a change of −1.6%, and the furthest that an atom moved within the cell was 0.018 Å. The conventional cell is then a = 5.497, b = 5.520 and c = 20.924 Å, with α = 90.0°, β = 90.0° and γ = 90.0°.

The force constants come from moving each of the 22 atoms of the primitive cell by ±0.02 Å along three axes, in a supercell of 1496 atoms whose shortest repeat is 36.3 Å. On a mesh of 14×14×4 wave vectors, which avoids Γ, the frequencies reach 18.85 THz and average 5.65 THz. The lowest is 0.11 THz, so none is imaginary.

The mesh's modes are spread as follows, per atom of the crystal. Each mode is divided among the elements by their shares of its kinetic energy.

| Frequency (THz) | All | Be | V | Br |
| --- | --- | --- | --- | --- |
| 0.00 to 0.63 | 0.0428 | 0.0009 | 0.0031 | 0.0388 |
| 0.63 to 1.26 | 0.4311 | 0.0065 | 0.0216 | 0.4030 |
| 1.26 to 1.89 | 0.4298 | 0.0029 | 0.0162 | 0.4107 |
| 1.89 to 2.51 | 0.3963 | 0.0062 | 0.0194 | 0.3707 |
| 2.51 to 3.14 | 0.3266 | 0.0051 | 0.0195 | 0.3021 |
| 3.14 to 3.77 | 0.1218 | 0.0041 | 0.0000 | 0.1176 |
| 3.77 to 4.40 | 0.1201 | 0.0029 | 0.0000 | 0.1172 |
| 4.40 to 5.03 | 0.0275 | 0.0005 | 0.0000 | 0.0269 |
| 5.03 to 5.66 | 0.0519 | 0.0006 | 0.0000 | 0.0514 |
| 5.66 to 6.28 | 0.1429 | 0.0004 | 0.0000 | 0.1424 |
| 6.28 to 6.91 | 0.0891 | 0.0000 | 0.0000 | 0.0890 |
| 6.91 to 7.54 | 0.0019 | 0.0000 | 0.0000 | 0.0019 |
| 10.68 to 11.31 | 0.1475 | 0.0003 | 0.1024 | 0.0448 |
| 11.31 to 11.94 | 0.1303 | 0.0406 | 0.0628 | 0.0269 |
| 11.94 to 12.57 | 0.1767 | 0.1323 | 0.0274 | 0.0171 |
| 13.20 to 13.82 | 0.0217 | 0.0205 | 0.0000 | 0.0012 |
| 13.82 to 14.45 | 0.0133 | 0.0126 | 0.0000 | 0.0007 |
| 14.45 to 15.08 | 0.0132 | 0.0125 | 0.0000 | 0.0007 |
| 15.08 to 15.71 | 0.0306 | 0.0285 | 0.0000 | 0.0020 |
| 15.71 to 16.34 | 0.1193 | 0.1103 | 0.0001 | 0.0088 |
| 16.34 to 16.97 | 0.0628 | 0.0585 | 0.0001 | 0.0043 |
| 16.97 to 17.59 | 0.0291 | 0.0278 | 0.0000 | 0.0013 |
| 17.59 to 18.22 | 0.0264 | 0.0256 | 0.0000 | 0.0009 |
| 18.22 to 18.85 | 0.0471 | 0.0457 | 0.0000 | 0.0013 |

#### Heat capacity and entropy

With x = hν/kT, a mode adds k·x²eˣ/(eˣ − 1)² to the heat capacity, k[x/(eˣ − 1) − ln(1 − e⁻ˣ)] to the entropy, and hν/2 + kT ln(1 − e⁻ˣ) to the free energy. These are averaged over the mesh, and given per atom. The mean square frequency is 60.35 THz², which corresponds to a Debye temperature of (h/k)·√(5⟨ν²⟩/3) = 481 K.

| T (K) | Free energy (meV) | Energy (meV) | Entropy (k) | Cv (k) | Cv (J/(g K)) |
| --- | --- | --- | --- | --- | --- |
| 0 | 35.05 | 35.05 | 0.0000 | 0.0000 | 0.0000 |
| 30 | 34.55 | 36.01 | 0.5621 | 0.9109 | 0.1176 |
| 40 | 33.94 | 36.92 | 0.8636 | 1.1842 | 0.1529 |
| 50 | 33.07 | 38.03 | 1.1507 | 1.3869 | 0.1791 |
| 75 | 29.89 | 41.40 | 1.7816 | 1.7170 | 0.2217 |
| 100 | 25.47 | 45.35 | 2.3065 | 1.9318 | 0.2495 |
| 125 | 20.00 | 49.69 | 2.7562 | 2.0995 | 0.2711 |
| 150 | 13.63 | 54.37 | 3.1517 | 2.2385 | 0.2891 |
| 200 | −1.45 | 64.50 | 3.8266 | 2.4503 | 0.3164 |
| 250 | −19.18 | 75.39 | 4.3899 | 2.5946 | 0.3351 |
| 300 | −39.16 | 86.79 | 4.8722 | 2.6930 | 0.3478 |
| 350 | −61.08 | 98.55 | 5.2928 | 2.7614 | 0.3566 |
| 400 | −84.70 | 110.56 | 5.6649 | 2.8103 | 0.3629 |
| 450 | −109.84 | 122.75 | 5.9980 | 2.8460 | 0.3675 |
| 500 | −136.34 | 135.07 | 6.2993 | 2.8728 | 0.3710 |
| 600 | −192.96 | 160.00 | 6.8266 | 2.9093 | 0.3757 |
| 700 | −253.78 | 185.18 | 7.2769 | 2.9323 | 0.3787 |
| 800 | −318.21 | 210.51 | 7.6695 | 2.9476 | 0.3807 |
| 900 | −385.83 | 235.96 | 8.0174 | 2.9583 | 0.3820 |
| 1000 | −456.29 | 261.49 | 8.3295 | 2.9660 | 0.3830 |

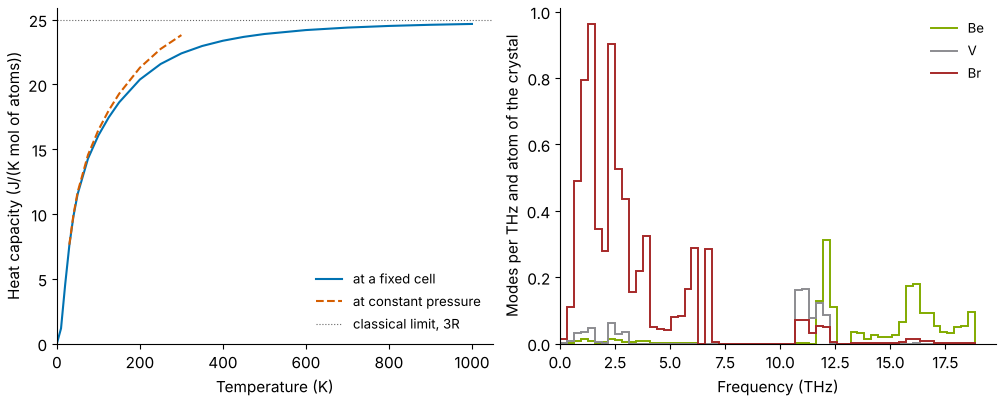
The lattice's heat capacity in S65 (left), and the density of the phonons from which it comes, divided among the elements by their shares of each mode's kinetic energy (right). The curve at constant pressure ends before the strain from warming passes 1.7% in the mean or 3% in one direction.

#### Stiffness

The cell was strained by ±0.6% in each of the six Voigt directions, with shears as engineering strains, and its atoms were relaxed each time. x, y and z are the Cartesian axes in which the conventional cell's unit vectors are a = (1.000, 0.000, 0.000), b = (0.000, 1.000, 0.000), c = (0.000, 0.000, 1.000). Stresses are in GPa, and positive in tension.

| Strain | xx | yy | zz | yz | xz | xy | Energy (meV/atom) | Largest shift (Å) |
| --- | --- | --- | --- | --- | --- | --- | --- | --- |
| +xx | 0.078 | 0.016 | 0.044 | 0.000 | 0.000 | 0.000 | 0.045 | 0.006 |
| −xx | −0.083 | −0.018 | −0.047 | 0.000 | 0.000 | 0.000 | 0.046 | 0.006 |
| +yy | 0.016 | 0.219 | 0.035 | 0.000 | 0.000 | 0.000 | 0.121 | 0.006 |
| −yy | −0.018 | −0.223 | −0.038 | 0.000 | 0.000 | 0.000 | 0.123 | 0.005 |
| +zz | 0.043 | 0.035 | 0.091 | 0.000 | 0.000 | 0.000 | 0.052 | 0.006 |
| −zz | −0.047 | −0.039 | −0.096 | 0.000 | 0.000 | 0.000 | 0.053 | 0.006 |
| +yz | 0.000 | −0.001 | −0.001 | 0.042 | 0.000 | 0.000 | 0.025 | 0.007 |
| −yz | 0.000 | −0.001 | −0.001 | −0.042 | 0.000 | 0.000 | 0.025 | 0.007 |
| +xz | −0.001 | 0.000 | −0.001 | 0.000 | 0.047 | 0.000 | 0.028 | 0.006 |
| −xz | −0.001 | 0.000 | −0.001 | 0.000 | −0.047 | 0.000 | 0.028 | 0.006 |
| +xy | −0.001 | −0.001 | 0.000 | 0.000 | 0.000 | 0.025 | 0.016 | 0.006 |
| −xy | −0.001 | −0.001 | 0.000 | 0.000 | 0.000 | −0.025 | 0.016 | 0.006 |

Each column of the stiffness is the difference between two such stresses over 0.012. So C₁₁ = (0.078 − (−0.083))/0.012 = 13.4 GPa. Making the matrix symmetric and giving it the relaxed structure's symmetry changes no entry by more than 0.1 GPa.

| C (GPa) | xx | yy | zz | yz | xz | xy |
| --- | --- | --- | --- | --- | --- | --- |
| xx | 13.4 | 2.8 | 7.6 | 0.0 | 0.0 | 0.0 |
| yy | 2.8 | 36.9 | 6.1 | 0.0 | 0.0 | 0.0 |
| zz | 7.6 | 6.1 | 15.5 | 0.0 | 0.0 | 0.0 |
| yz | 0.0 | 0.0 | 0.0 | 6.9 | 0.0 | 0.0 |
| xz | 0.0 | 0.0 | 0.0 | 0.0 | 7.9 | 0.0 |
| xy | 0.0 | 0.0 | 0.0 | 0.0 | 0.0 | 4.2 |

Its least eigenvalue is 4.2 GPa, so it resists every strain. Its inverse is the compliance S, and one over the sum of S's upper left nine entries is the static bulk modulus under even pressure, 9.7 GPa.

#### Grüneisen parameters

The force constants were calculated again in each of the twelve strained cells. A mode with eigenvector e and angular frequency ω then has γᵢ = −⟨e|∂D/∂εᵢ|e⟩/(2ω²) = −∂ln ω/∂εᵢ, where D is the dynamical matrix, and its volume parameter is the mean of γ along x, y and z. The optical modes at Γ are these. Each tensor is given the relaxed structure's symmetry, since a supercell can have less. Modes within 0.005 THz share their mean. No separate long-range electric term is added to the phonons, so the splitting of longitudinal from transverse optical modes is missing at Γ and rough near it.

| Mode | THz | Mostly | γ xx | γ yy | γ zz | γ volume |
| --- | --- | --- | --- | --- | --- | --- |
| 4 | 0.60 | Br 91% | 0.37 | 5.58 | 6.59 | 4.18 |
| 5 | 0.62 | Br 91% | 0.39 | 4.35 | 6.14 | 3.62 |
| 6 | 0.65 | Br 90% | 3.90 | 0.56 | 5.53 | 3.33 |
| 7 | 0.65 | Br 91% | 3.90 | 0.56 | 5.53 | 3.33 |
| 8 | 0.90 | Br 90% | 0.36 | 4.79 | 6.73 | 3.96 |
| 9 | 0.91 | Br 91% | 3.07 | 2.57 | 5.23 | 3.62 |
| 10 | 0.91 | Br 91% | 3.07 | 2.57 | 5.23 | 3.62 |
| 11 | 1.02 | Br 92% | 3.62 | 0.22 | 6.21 | 3.35 |
| 12 | 1.29 | Br 100% | 5.73 | 0.10 | 2.62 | 2.82 |
| 13 | 1.34 | Br 100% | 2.27 | 3.75 | 3.71 | 3.25 |
| 14 | 1.34 | Br 94% | 2.27 | 3.75 | 3.71 | 3.25 |
| 15 | 1.36 | Br 100% | 4.21 | 1.38 | 3.12 | 2.90 |
| 16 | 1.39 | Br 100% | 0.68 | 4.94 | 3.31 | 2.98 |
| 17 | 1.45 | Br 98% | 3.90 | 3.57 | 0.97 | 2.81 |
| 18 | 1.49 | Br 100% | 5.41 | 0.70 | 2.73 | 2.95 |
| 19 | 1.51 | Br 100% | 5.35 | 0.87 | 2.78 | 3.00 |
| 20 | 1.59 | Br 100% | 3.78 | 3.57 | 1.12 | 2.82 |
| 21 | 2.03 | Br 100% | 5.05 | −0.16 | 0.82 | 1.90 |
| 22 | 2.06 | Br 100% | 3.95 | 1.02 | 0.81 | 1.93 |
| 23 | 2.40 | Br 83% | 0.79 | 0.24 | −0.82 | 0.07 |
| 24 | 2.46 | Br 83% | 0.97 | 0.28 | −0.35 | 0.30 |
| 25 | 2.47 | Br 84% | −1.18 | 0.58 | 0.71 | 0.04 |
| 26 | 2.50 | Br 83% | −1.10 | 0.60 | 0.87 | 0.12 |
| 27 | 2.52 | Br 99% | 2.36 | 0.51 | 0.39 | 1.08 |
| 28 | 2.52 | Br 99% | 2.36 | 0.51 | 0.39 | 1.08 |
| 29 | 2.84 | Br 87% | 0.72 | −0.79 | 0.58 | 0.17 |
| 30 | 2.87 | Br 100% | 1.23 | 1.09 | 0.70 | 1.01 |
| 31 | 2.87 | Br 99% | 1.23 | 1.09 | 0.70 | 1.01 |
| 32 | 2.87 | Br 88% | 1.23 | 1.09 | 0.70 | 1.01 |
| 33 | 3.09 | Br 98% | 0.39 | 1.29 | 0.34 | 0.67 |
| 34 | 3.12 | Br 98% | 0.14 | 1.19 | 0.51 | 0.61 |
| 35 | 3.16 | Br 98% | 0.41 | 0.98 | 0.63 | 0.67 |
| 36 | 3.18 | Br 98% | 0.51 | 1.16 | 0.59 | 0.75 |
| 37 | 3.23 | Br 95% | −0.35 | 0.17 | 0.33 | 0.05 |
| 38 | 3.27 | Br 95% | −0.32 | 0.24 | 0.48 | 0.14 |
| 39 | 3.30 | Br 95% | 0.18 | 0.25 | −0.12 | 0.11 |
| 40 | 3.38 | Br 95% | 0.27 | 0.31 | 0.15 | 0.24 |
| 41 | 5.11 | Br 97% | 0.05 | −0.38 | 0.18 | −0.05 |
| 42 | 5.12 | Br 97% | 0.03 | −0.30 | 0.23 | −0.01 |
| 43 | 5.21 | Br 100% | 0.12 | 0.65 | 0.14 | 0.31 |
| 44 | 5.25 | Br 100% | 0.15 | 0.72 | 0.24 | 0.37 |
| 45 | 6.16 | Br 100% | 0.13 | 0.29 | 0.23 | 0.22 |
| 46 | 6.18 | Br 100% | 0.15 | 0.35 | 0.29 | 0.26 |
| 47 | 6.83 | Br 100% | 0.13 | 0.02 | 0.18 | 0.11 |
| 48 | 6.97 | Br 100% | 0.24 | 0.10 | 0.16 | 0.16 |
| 49 | 10.84 | V 70% | −0.53 | 0.40 | 0.39 | 0.09 |
| 50 | 10.92 | V 70% | −0.59 | 0.44 | 0.41 | 0.09 |
| 51 | 11.04 | V 69% | 0.37 | 0.16 | −0.30 | 0.08 |
| 52 | 11.49 | V 70% | 0.33 | 0.16 | −0.19 | 0.10 |
| 53 | 11.67 | V 73% | 0.34 | −0.31 | 0.13 | 0.06 |
| 54 | 11.74 | V 73% | 0.37 | −0.30 | 0.16 | 0.08 |
| 55 | 11.85 | Be 95% | 0.00 | 0.84 | 0.37 | 0.40 |
| 56 | 11.87 | Be 94% | −0.01 | 0.84 | 0.39 | 0.41 |
| 57 | 11.91 | Be 95% | 0.23 | 0.82 | 0.13 | 0.39 |
| 58 | 11.92 | Be 95% | 0.20 | 0.82 | 0.13 | 0.38 |
| 59 | 13.38 | Be 95% | 0.15 | 0.41 | 0.19 | 0.25 |
| 60 | 13.39 | Be 95% | 0.10 | 0.44 | 0.22 | 0.25 |
| 61 | 15.78 | Be 92% | −0.17 | 0.75 | 0.20 | 0.26 |
| 62 | 16.03 | Be 92% | −0.20 | 0.80 | 0.28 | 0.29 |
| 63 | 16.42 | Be 92% | 0.19 | 0.71 | −0.22 | 0.23 |
| 64 | 17.17 | Be 93% | 0.27 | 0.69 | −0.02 | 0.31 |
| 65 | 18.62 | Be 97% | 0.03 | 0.67 | 0.06 | 0.26 |
| 66 | 18.83 | Be 97% | 0.07 | 0.58 | 0.09 | 0.25 |

Over the whole mesh, with the branches numbered by frequency at each wave vector:

| Branch | Range (THz) | Mean γ | Its standard deviation | Heat capacity at 300 K (k) | Mostly |
| --- | --- | --- | --- | --- | --- |
| 1 | 0.11 to 1.04 | 3.12 | 0.67 | 0.999 | Br 93% |
| 2 | 0.16 to 1.06 | 2.98 | 0.54 | 0.999 | Br 93% |
| 3 | 0.24 to 1.11 | 2.82 | 0.44 | 0.999 | Br 92% |
| 4 | 0.40 to 1.12 | 2.85 | 0.47 | 0.998 | Br 93% |
| 5 | 0.44 to 1.16 | 2.90 | 0.37 | 0.998 | Br 93% |
| 6 | 0.62 to 1.18 | 2.86 | 0.36 | 0.998 | Br 93% |
| 7 | 0.71 to 1.26 | 2.80 | 0.39 | 0.998 | Br 94% |
| 8 | 0.82 to 1.27 | 2.88 | 0.40 | 0.998 | Br 94% |
| 9 | 0.87 to 1.29 | 2.85 | 0.34 | 0.997 | Br 93% |
| 10 | 0.94 to 1.30 | 2.84 | 0.29 | 0.997 | Br 94% |
| 11 | 1.03 to 1.34 | 2.83 | 0.33 | 0.997 | Br 94% |
| 12 | 1.14 to 1.37 | 2.82 | 0.29 | 0.996 | Br 94% |
| 13 | 1.20 to 1.49 | 2.72 | 0.27 | 0.996 | Br 94% |
| 14 | 1.23 to 1.51 | 2.77 | 0.27 | 0.996 | Br 94% |
| 15 | 1.31 to 1.57 | 2.66 | 0.37 | 0.996 | Br 95% |
| 16 | 1.37 to 1.59 | 2.69 | 0.38 | 0.995 | Br 95% |
| 17 | 1.40 to 1.86 | 2.26 | 0.52 | 0.995 | Br 97% |
| 18 | 1.45 to 1.89 | 2.33 | 0.51 | 0.994 | Br 97% |
| 19 | 1.47 to 2.13 | 2.01 | 0.78 | 0.994 | Br 98% |
| 20 | 1.54 to 2.14 | 2.05 | 0.77 | 0.993 | Br 98% |
| 21 | 1.77 to 2.22 | 1.20 | 0.59 | 0.991 | Br 98% |
| 22 | 1.78 to 2.23 | 1.25 | 0.57 | 0.991 | Br 97% |
| 23 | 2.13 to 2.40 | 0.50 | 0.25 | 0.989 | Br 93% |
| 24 | 2.14 to 2.46 | 0.57 | 0.22 | 0.988 | Br 94% |
| 25 | 2.19 to 2.48 | 0.64 | 0.27 | 0.988 | Br 93% |
| 26 | 2.20 to 2.50 | 0.68 | 0.28 | 0.988 | Br 93% |
| 27 | 2.23 to 2.52 | 0.67 | 0.33 | 0.987 | Br 92% |
| 28 | 2.23 to 2.53 | 0.69 | 0.33 | 0.987 | Br 91% |
| 29 | 2.42 to 2.84 | 0.66 | 0.26 | 0.986 | Br 92% |
| 30 | 2.44 to 2.86 | 0.79 | 0.29 | 0.986 | Br 93% |
| 31 | 2.49 to 2.91 | 0.51 | 0.17 | 0.985 | Br 90% |
| 32 | 2.50 to 2.92 | 0.51 | 0.12 | 0.985 | Br 90% |
| 33 | 2.53 to 3.13 | 0.67 | 0.34 | 0.983 | Br 95% |
| 34 | 2.54 to 3.13 | 0.70 | 0.35 | 0.983 | Br 95% |
| 35 | 2.84 to 3.20 | 0.41 | 0.16 | 0.982 | Br 92% |
| 36 | 2.85 to 3.20 | 0.44 | 0.15 | 0.981 | Br 92% |
| 37 | 3.28 to 3.88 | 0.25 | 0.10 | 0.973 | Br 97% |
| 38 | 3.32 to 3.88 | 0.28 | 0.07 | 0.973 | Br 97% |
| 39 | 3.34 to 3.99 | 0.39 | 0.06 | 0.971 | Br 97% |
| 40 | 3.40 to 3.99 | 0.40 | 0.05 | 0.970 | Br 97% |
| 41 | 3.91 to 5.06 | 0.20 | 0.13 | 0.959 | Br 98% |
| 42 | 3.94 to 5.07 | 0.23 | 0.13 | 0.959 | Br 98% |
| 43 | 5.26 to 5.94 | 0.20 | 0.02 | 0.935 | Br 99% |
| 44 | 5.27 to 5.94 | 0.21 | 0.02 | 0.935 | Br 99% |
| 45 | 5.99 to 6.16 | 0.22 | 0.01 | 0.924 | Br 100% |
| 46 | 5.99 to 6.18 | 0.23 | 0.01 | 0.924 | Br 100% |
| 47 | 6.69 to 6.84 | 0.08 | 0.01 | 0.908 | Br 100% |
| 48 | 6.69 to 6.96 | 0.09 | 0.02 | 0.907 | Br 100% |
| 49 | 10.81 to 11.04 | 0.06 | 0.01 | 0.782 | V 69% |
| 50 | 10.83 to 11.13 | 0.07 | 0.01 | 0.778 | V 69% |
| 51 | 10.93 to 11.46 | 0.09 | 0.01 | 0.771 | V 70% |
| 52 | 11.07 to 11.47 | 0.09 | 0.01 | 0.767 | V 70% |
| 53 | 11.70 to 12.07 | 0.08 | 0.01 | 0.746 | V 72% |
| 54 | 11.75 to 12.07 | 0.08 | 0.00 | 0.745 | V 72% |
| 55 | 11.85 to 12.29 | 0.41 | 0.01 | 0.740 | Be 95% |
| 56 | 11.87 to 12.30 | 0.41 | 0.01 | 0.739 | Be 94% |
| 57 | 11.89 to 12.31 | 0.40 | 0.02 | 0.739 | Be 95% |
| 58 | 11.90 to 12.31 | 0.40 | 0.02 | 0.738 | Be 95% |
| 59 | 13.41 to 16.07 | 0.22 | 0.02 | 0.643 | Be 94% |
| 60 | 13.42 to 16.12 | 0.21 | 0.02 | 0.636 | Be 94% |
| 61 | 15.69 to 16.15 | 0.23 | 0.02 | 0.598 | Be 92% |
| 62 | 15.86 to 16.32 | 0.23 | 0.02 | 0.592 | Be 92% |
| 63 | 16.07 to 16.84 | 0.24 | 0.04 | 0.579 | Be 93% |
| 64 | 16.34 to 17.23 | 0.24 | 0.04 | 0.565 | Be 93% |
| 65 | 17.01 to 18.72 | 0.24 | 0.02 | 0.520 | Be 97% |
| 66 | 17.05 to 18.85 | 0.24 | 0.02 | 0.513 | Be 97% |

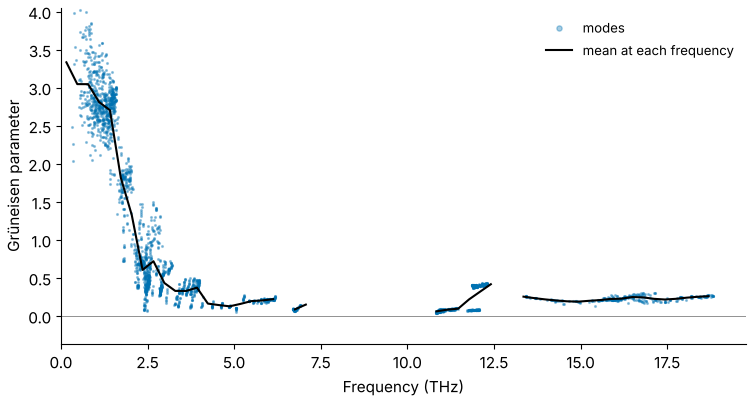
The volume Grüneisen parameters of 2,500 modes of S65 picked at random from the mesh, of which 10 lie outside the plot. A positive one softens as the crystal swells. Modes with a negative one hold 0.0% of the heat capacity at 300 K.

#### Expansion to first order

Warming at a fixed cell builds up a thermal pressure, positive in compression, whose slope with temperature is Σ c·γᵢ/V over the modes, where c is a mode's heat capacity. Letting the cell yield turns that into α = S·Σ c·γ/V. At 300 K, Cv = 2.6930 k per atom and V = 28.863 Å³ per atom, so Cv/V = 1.2882 MPa/K.

| Direction | γ, weighted by heat capacity | Thermal pressure's slope (MPa/K) | α (10⁻⁶/K) |
| --- | --- | --- | --- |
| xx | 1.376 | 1.772 | 110.58 |
| yy | 1.040 | 1.340 | 23.05 |
| zz | 1.122 | 1.446 | 30.15 |
| yz | 0.000 | 0.000 | 0.00 |
| xz | 0.000 | 0.000 | 0.01 |
| xy | 0.000 | 0.000 | 0.00 |

The first three add up to a volume coefficient of 163.8×10⁻⁶/K, and the shears are engineering strains. The tensor's principal values are 23.1, 30.2, 110.6×10⁻⁶/K. Zero-point motion alone swells the static cell by 0.78% in volume. The heat capacity at constant pressure adds T·V·α·C·α, which is 0.1696 k per atom at 300 K.

| T (K) | γ = αBV/Cv | α along a (10⁻⁶/K) | along b | along c | α volume | Volume over the static one (%) | Cp (J/(K mol of atoms)) |
| --- | --- | --- | --- | --- | --- | --- | --- |
| 30 | 2.349 | 71.38 | 12.05 | 21.53 | 104.97 | 0.923 | 7.632 |
| 40 | 2.118 | 84.86 | 14.42 | 23.78 | 123.07 | 1.038 | 9.953 |
| 50 | 1.967 | 92.79 | 15.91 | 25.14 | 133.84 | 1.166 | 11.690 |
| 75 | 1.746 | 102.13 | 17.91 | 27.03 | 147.07 | 1.520 | 14.563 |
| 100 | 1.613 | 105.87 | 19.00 | 28.04 | 152.91 | 1.896 | 16.476 |
| 125 | 1.517 | 107.72 | 19.82 | 28.68 | 156.22 | 2.283 | 17.995 |
| 150 | 1.442 | 108.75 | 20.53 | 29.12 | 158.40 | 2.676 | 19.276 |
| 200 | 1.340 | 109.81 | 21.66 | 29.67 | 161.14 | 3.476 | 21.286 |
| 250 | 1.279 | 110.31 | 22.48 | 29.97 | 162.76 | 4.286 | 22.735 |
| 300 | 1.240 | 110.58 | 23.05 | 30.15 | 163.78 | 5.102 | 23.801 |

Under 30 K the mesh is too coarse for the few modes that count. By 350 K the strain from warming has passed 1.7% in the mean or 3% in one direction, and a theory of first order gives no value.

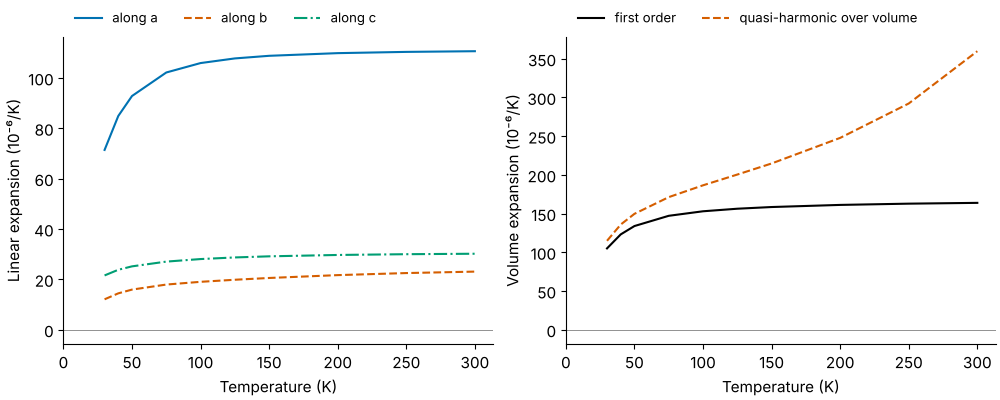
The coefficients of thermal expansion of S65, along the conventional cell's axes to first order (left) and of its volume (right). The first-order curves end before the strain from warming passes 1.7% in the mean or 3% in one direction. The quasi-harmonic curve ends where its least free energy leaves the volumes in the fit, or at 1,000 K.

#### The quasi-harmonic approximation over volume

At each of these volumes the cell's shape and the atoms were relaxed in the static potential, and the phonons were calculated again. Energies are in meV per atom, the static one being measured from the static minimum.

| Change (%) | Volume (Å³/atom) | Static energy | Static pressure (GPa) | Lowest mode (THz) | Mean (THz) | Phonons' free energy at 0 K | 300 K | 600 K | 900 K | In the fit |
| --- | --- | --- | --- | --- | --- | --- | --- | --- | --- | --- |
| −3.5 | 27.853 | 1.20 | 0.401 | 0.12 | 5.734 | 35.57 | −35.93 | −186.61 | −376.34 | yes |
| −2.0 | 28.286 | 0.37 | 0.214 | 0.12 | 5.695 | 35.33 | −37.36 | −189.42 | −380.53 | yes |
| −1.0 | 28.574 | 0.09 | 0.102 | 0.11 | 5.672 | 35.18 | −38.27 | −191.20 | −383.20 | yes |
| 0.0 | 28.863 | 0.00 | 0.000 | 0.11 | 5.649 | 35.05 | −39.16 | −192.96 | −385.83 | yes |
| 1.0 | 29.152 | 0.09 | −0.093 | 0.10 | 5.628 | 34.91 | −40.06 | −194.73 | −388.47 | yes |
| 2.0 | 29.440 | 0.33 | −0.178 | 0.10 | 5.608 | 34.79 | −40.91 | −196.41 | −390.99 | yes |
| 3.5 | 29.873 | 0.97 | −0.292 | 0.10 | 5.577 | 34.60 | −42.27 | −199.10 | −395.00 | yes |
| 5.0 | 30.306 | 1.89 | −0.389 | 0.08 | 5.548 | 34.42 | −43.64 | −201.80 | −399.05 | yes |
| 7.0 | 30.883 | 3.50 | −0.497 | 0.08 | 5.513 | 34.20 | −45.49 | −205.46 | −404.52 | yes |
| 9.5 | 31.605 | 5.98 | −0.600 | 0.05 | 5.471 | 33.94 | −47.91 | −210.24 | −411.66 | yes |

The static energy is fitted by a third-order Birch–Murnaghan curve, which gives the calculated pressures within 0.01 GPa, and the phonons' free energy by a parabola, which misses it at 300 K by at most 0.068 meV per atom. Their sum F is least at the equilibrium volume. There B = V·∂²F/∂V², α = (∂s/∂V)/B with s the entropy, and Cp = Cv + T·V·B·α².

| T (K) | Volume (Å³/atom) | B (GPa) | α volume (10⁻⁶/K) | The same to first order | Cp (J/(K mol of atoms)) |
| --- | --- | --- | --- | --- | --- |
| 0 | 29.0920 | 9.4 | 0.0 | 0.0 | 0.000 |
| 50 | 29.2158 | 8.9 | 149.6 | 133.8 | 11.791 |
| 75 | 29.3340 | 8.6 | 171.2 | 147.1 | 14.673 |
| 100 | 29.4663 | 8.2 | 186.5 | 152.9 | 16.624 |
| 125 | 29.6089 | 7.8 | 200.4 | 156.2 | 18.209 |
| 150 | 29.7627 | 7.4 | 214.7 | 158.4 | 19.584 |
| 200 | 30.1079 | 6.6 | 247.7 | 161.1 | 21.889 |
| 250 | 30.5150 | 5.7 | 292.1 | 162.8 | 23.847 |
| 300 | 31.0122 | 4.7 | 359.7 | 163.8 | 25.827 |

By 350 K the least free energy has left the volumes in the fit, and no value is given.

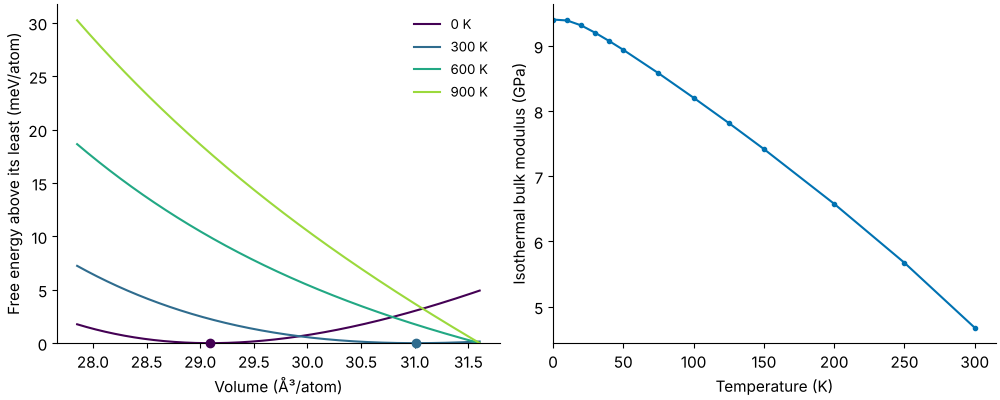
The fitted quasi-harmonic free energy of S65 against volume, each curve measured from its own lowest value, with a dot on each minimum that lies inside the range (left). The bulk modulus is the curvature at the minimum (right).

#### Error bars

The first-order calculation was repeated with a supercell of 616 atoms, a mesh of 10×10×2 and strains of ±1.0%. Its lowest mode is 0.16 THz. At 300 K the two runs give the following.

| Run | α along a (10⁻⁶/K) | along b | along c | α volume | γ = αBV/Cv | Static B (GPa) | Cp (J/(K mol of atoms)) | Entropy (J/(K mol of atoms)) |
| --- | --- | --- | --- | --- | --- | --- | --- | --- |
| Main | 110.58 | 23.05 | 30.15 | 163.78 | 1.24 | 9.75 | 23.80 | 40.51 |
| Repeated | 108.84 | 22.80 | 31.43 | 163.07 | 1.24 | 9.76 | 23.79 | 40.52 |

The fit over volume was repeated without an outer volume.

| Fit | B (GPa) | α volume (10⁻⁶/K) |
| --- | --- | --- |
| All volumes | 4.68 | 359.68 |
| Without the smallest | 4.36 | 390.93 |

| Value | Source | Arithmetic | Change |
| --- | --- | --- | --- |
| Volume expansion, first order (10⁻⁶/K) | supercell, mesh and strain | 163.07 − 163.78 | −0.71 |
| Volume expansion, first order (10⁻⁶/K) | the two theories | 359.68 − 163.78 | 195.90 |
| Volume expansion, quasi-harmonic over volume (10⁻⁶/K) | the two theories | 163.78 − 359.68 | −195.90 |
| Volume expansion, quasi-harmonic over volume (10⁻⁶/K) | the fit's range | 390.93 − 359.68 | 31.25 |
| Grüneisen parameter, αBV/Cv | supercell, mesh and strain | 1.24 − 1.24 | 0.00 |
| Grüneisen parameter, αBV/Cv | the two theories | 195.90 × 0.0076, which is BV/Cv in 10⁶ K | 1.49 |
| Cp (J/(K mol of atoms)) | supercell, mesh and strain | 23.79 − 23.80 | −0.01 |
| Cp (J/(K mol of atoms)) | the expansion's bar | 2 × 195.90/163.78 × 1.41, which is Cp − Cv | 3.37 |
| Vibrational entropy (J/(K mol of atoms)) | supercell, mesh and strain | 40.52 − 40.51 | 0.01 |
| Static bulk modulus (GPa) | supercell, mesh and strain | 9.76 − 9.75 | 0.01 |
| Bulk modulus, quasi-harmonic over volume (GPa) | the fit's range | 4.36 − 4.68 | −0.32 |

A value's bar is the root of the sum of the squares of its changes, and at least one in the last place that is printed.

### The polymorph's values

| At 300 K | Value | Error bar | The bar covers |
| --- | --- | --- | --- |
| Volume expansion, first order (10⁻⁶/K) | 163.8 | ±195.9 | supercell, mesh and strain; the two theories |
| Volume expansion, quasi-harmonic over volume (10⁻⁶/K) | 359.7 | ±198.4 | the two theories; the fit's range |
| Grüneisen parameter, αBV/Cv | 1.24 | ±1.49 | supercell, mesh and strain; the two theories |
| Cp (J/(K mol of atoms)) | 23.80 | ±3.37 | supercell, mesh and strain; the expansion's bar |
| Vibrational entropy (J/(K mol of atoms)) | 40.51 | ±0.01 | supercell, mesh and strain |
| Static bulk modulus (GPa) | 9.7 | ±0.1 | supercell, mesh and strain |
| Bulk modulus, quasi-harmonic over volume (GPa) | 4.7 | ±0.3 | the fit's range |
| Cp (J/(g K)) | 0.370 | ±0.052 | supercell, mesh and strain; the expansion's bar |
| Debye temperature of the hot limit, from the mean square frequency (K) | 481 | not calculated | nothing |

The linear expansion of S65 at 300 K, to first order and in 10⁻⁶/K, is:

| Run | Along a | Along b | Along c | Least principal value | Middle | Greatest |
| --- | --- | --- | --- | --- | --- | --- |
| Main | 110.6 | 23.1 | 30.2 | 23.1 | 30.2 | 110.6 |
| Repeated with other settings | 108.8 | 22.8 | 31.4 | 22.8 | 31.4 | 108.8 |

As a test, six supercells were drawn from the harmonic phonons' own distribution of displacements, with zero-point motion. This is the rms force that the harmonic constants miss in them, as a share of the whole, at the first of 100, 300 and 600 K where it passes 40%. The test's supercell is smaller than the phonons', and has harmonic constants of its own. A large share need not shift an element's mean frequency much.

| T (K) | All atoms of S65 | Be | V | Br |
| --- | --- | --- | --- | --- |
| 600 | 46% | 34% | 46% | 50% |

No bar covers anharmonicity beyond the quasi-harmonic level or the functional's error. The potential has no spins, so magnetic order, its heat capacity and its coupling to the lattice are left out. In S65 46% of the rms force at 600 K isn't harmonic, so its values at that temperature and above are rough. No separate long-range electric term is added to the phonons, so the splitting of longitudinal from transverse optical modes is missing at Γ and rough near it. Values above room temperature assume that the phase survives.

The route over volume fits a parabola to the phonons' free energy and entropy. On the same volumes, other polynomials give:

| T (K) | Fit | Volume expansion (10⁻⁶/K) | Bulk modulus (GPa) |
| --- | --- | --- | --- |
| 300 | Parabola, as above | 359.7 | 4.7 |
| 300 | Cubic | 524.1 | 3.3 |
| 300 | Quartic | 430.2 | 4.0 |

So these quasi-harmonic values hang on the fit's order, which no bar covers. The higher orders also follow the noise more, so they don't replace the parabola's.

## Thermal conductivity of the lattice of polymorph S65

The phonons here are calculated in the learned interatomic potential that was used for the structure search.

Phonons carry heat in two ways. Each mode travels as a particle until it is scattered, which gives κ = Σ c·v·v·τ/V from its heat capacity c, group velocity v and lifetime τ. Where branches lie closer together than their widths, heat also passes between them like a wave. That second part, the coherence, comes from the terms of the Green–Kubo formula that join two different branches at one wave vector, each weighted by a Lorentzian of their difference in frequency with the sum of their widths. It is negligible in simple crystals, but its share grows with temperature, and it can dominate in large or soft cells. Both need the modes' widths, and so the cubic part of the energy.

### Polymorph S65

The structure (22 atoms in the primitive cell) is at rest in the potential, and its harmonic constants come from a supercell of 1496 atoms.

#### How anharmonic it is

Six supercells were drawn at each temperature from the harmonic phonons' own distribution of displacements, with zero-point motion and without modes under 0.3 THz. The measure is the rms of the force that the harmonic constants miss, over the rms of the whole force. The test's supercell is smaller than the phonons', and has harmonic constants of its own. Perturbation theory is taken here to be rough where that passes 0.4.

| T (K) | All atoms | Be | V | Br |
| --- | --- | --- | --- | --- |
| 100 | 0.220 | 0.219 | 0.189 | 0.234 |
| 300 | 0.330 | 0.285 | 0.324 | 0.351 |
| 600 | 0.465 | 0.343 | 0.456 | 0.502 |

#### Third-order force constants

Each atom of the primitive cell was moved by ±0.03 Å along each axis, together with each atom within 6.88 Å of it, in a supercell of 176 atoms. That took 41,400 supercells. From the force F on a third atom, Φ = −[F(+,+) − F(+,−) − F(−,+) + F(−,−)]/(4h²), where h is the step. The constants were kept for the 30,898 ordered sets of three atoms, the first in the primitive cell, that all lie within that range of one another. They should not depend on the order of the three, and averaging over the orders changed them by 0.50%. They should also sum to zero over any one atom, since moving the whole crystal costs nothing. The cut-off breaks that rule slightly, and restoring it changed them by 0.68%.

#### Widths

A mode decays into two others, or merges with one, at a rate given by the golden rule, and its width is that rate over 2π. The sum runs over a mesh of 300 wave vectors, of which 72 are distinct, with tetrahedra for the conservation of energy. Natural isotopes add a width that doesn't depend on temperature. Widths here are full widths in THz, and a lifetime is τ = 1/(2π × width). These are the optical modes at Γ. The rule fails for a mode that is wider than its frequency, and overstates the isotopes' width in a flat branch. No separate long-range electric term is added to the phonons, so the splitting of longitudinal from transverse optical modes is missing at Γ and rough near it.

| Mode | THz | Width at 100 K | 300 K | 600 K | From isotopes | Lifetime at 300 K (ps) |
| --- | --- | --- | --- | --- | --- | --- |
| 4 | 0.60 | 0.0094 | 0.0291 | 0.0583 | 0.0000 | 5.47 |
| 5 | 0.62 | 0.0076 | 0.0235 | 0.0471 | 0.0000 | 6.77 |
| 6 | 0.65 | 0.0174 | 0.0537 | 0.1077 | 0.0000 | 2.96 |
| 7 | 0.65 | 0.0110 | 0.0340 | 0.0681 | 0.0000 | 4.68 |
| 8 | 0.90 | 0.0117 | 0.0365 | 0.0733 | 0.0001 | 4.35 |
| 9 | 0.91 | 0.0095 | 0.0295 | 0.0592 | 0.0001 | 5.38 |
| 10 | 0.91 | 0.0106 | 0.0327 | 0.0656 | 0.0001 | 4.86 |
| 11 | 1.02 | 0.0163 | 0.0507 | 0.1017 | 0.0001 | 3.14 |
| 12 | 1.29 | 0.0230 | 0.0718 | 0.1441 | 0.0002 | 2.21 |
| 13 | 1.34 | 0.0163 | 0.0506 | 0.1015 | 0.0004 | 3.12 |
| 14 | 1.34 | 0.0311 | 0.0958 | 0.1920 | 0.0003 | 1.66 |
| 15 | 1.36 | 0.0261 | 0.0813 | 0.1633 | 0.0002 | 1.95 |
| 16 | 1.39 | 0.0194 | 0.0604 | 0.1213 | 0.0005 | 2.61 |
| 17 | 1.45 | 0.0260 | 0.0800 | 0.1603 | 0.0004 | 1.98 |
| 18 | 1.49 | 0.0232 | 0.0723 | 0.1453 | 0.0003 | 2.19 |
| 19 | 1.51 | 0.0247 | 0.0768 | 0.1542 | 0.0003 | 2.06 |
| 20 | 1.59 | 0.0260 | 0.0799 | 0.1603 | 0.0006 | 1.98 |
| 21 | 2.03 | 0.0690 | 0.2050 | 0.4096 | 0.0003 | 0.775 |
| 22 | 2.06 | 0.0727 | 0.2152 | 0.4300 | 0.0001 | 0.739 |
| 23 | 2.40 | 0.0225 | 0.0662 | 0.1321 | 0.0036 | 2.28 |
| 24 | 2.46 | 0.0180 | 0.0529 | 0.1057 | 0.0018 | 2.91 |
| 25 | 2.47 | 0.0309 | 0.0905 | 0.1806 | 0.0014 | 1.73 |
| 26 | 2.50 | 0.0423 | 0.1240 | 0.2474 | 0.0019 | 1.26 |
| 27 | 2.52 | 0.0899 | 0.2632 | 0.5252 | 0.0018 | 0.601 |
| 28 | 2.52 | 0.0931 | 0.2725 | 0.5438 | 0.0012 | 0.581 |
| 29 | 2.84 | 0.0295 | 0.0859 | 0.1713 | 0.0007 | 1.84 |
| 30 | 2.87 | 0.0216 | 0.0653 | 0.1307 | 0.0006 | 2.42 |
| 31 | 2.87 | 0.0220 | 0.0667 | 0.1335 | 0.0008 | 2.36 |
| 32 | 2.87 | 0.0439 | 0.1278 | 0.2549 | 0.0043 | 1.21 |
| 33 | 3.09 | 0.0154 | 0.0479 | 0.0970 | 0.0005 | 3.29 |
| 34 | 3.12 | 0.0194 | 0.0594 | 0.1199 | 0.0005 | 2.66 |
| 35 | 3.16 | 0.0308 | 0.0927 | 0.1862 | 0.0004 | 1.71 |
| 36 | 3.18 | 0.0095 | 0.0311 | 0.0635 | 0.0003 | 5.08 |
| 37 | 3.23 | 0.0049 | 0.0158 | 0.0319 | 0.0001 | 10.0 |
| 38 | 3.27 | 0.0052 | 0.0167 | 0.0337 | 0.0004 | 9.36 |
| 39 | 3.30 | 0.0056 | 0.0182 | 0.0370 | 0.0008 | 8.36 |
| 40 | 3.38 | 0.0056 | 0.0178 | 0.0359 | 0.0014 | 8.29 |
| 41 | 5.11 | 0.0117 | 0.0330 | 0.0657 | 0.0012 | 4.65 |
| 42 | 5.12 | 0.0085 | 0.0242 | 0.0482 | 0.0009 | 6.35 |
| 43 | 5.21 | 0.0027 | 0.0361 | 0.0984 | 0.0009 | 4.30 |
| 44 | 5.25 | 0.0026 | 0.0302 | 0.0818 | 0.0016 | 5.00 |
| 45 | 6.16 | 0.0056 | 0.0148 | 0.0293 | 0.0137 | 5.58 |
| 46 | 6.18 | 0.0086 | 0.0226 | 0.0445 | 0.0000 | 7.05 |
| 47 | 6.83 | 0.0002 | 0.0005 | 0.0010 | 0.0071 | 21.0 |
| 48 | 6.97 | 0.0001 | 0.0004 | 0.0008 | 0.0000 | 395 |
| 49 | 10.84 | 0.0041 | 0.0133 | 0.0269 | 0.0044 | 9.00 |
| 50 | 10.92 | 0.0026 | 0.0088 | 0.0179 | 0.0024 | 14.1 |
| 51 | 11.04 | 0.0037 | 0.0128 | 0.0263 | 0.0029 | 10.1 |
| 52 | 11.49 | 0.0112 | 0.0314 | 0.0621 | 0.0000 | 5.08 |
| 53 | 11.67 | 0.0020 | 0.0057 | 0.0113 | 0.0000 | 27.9 |
| 54 | 11.74 | 0.0034 | 0.0096 | 0.0190 | 0.0010 | 15.0 |
| 55 | 11.85 | 0.0364 | 0.2300 | 0.5091 | 0.0000 | 0.692 |
| 56 | 11.87 | 0.0321 | 0.2049 | 0.4543 | 0.0000 | 0.777 |
| 57 | 11.91 | 0.0348 | 0.2133 | 0.4699 | 0.0002 | 0.746 |
| 58 | 11.92 | 0.0346 | 0.2133 | 0.4705 | 0.0002 | 0.746 |
| 59 | 13.38 | 0.0494 | 0.3264 | 0.7389 | 0.0000 | 0.488 |
| 60 | 13.39 | 0.0551 | 0.3449 | 0.7768 | 0.0000 | 0.461 |
| 61 | 15.78 | 0.1866 | 0.4417 | 0.8589 | 0.0001 | 0.360 |
| 62 | 16.03 | 0.0261 | 0.0751 | 0.1500 | 0.0003 | 2.11 |
| 63 | 16.42 | 0.3300 | 0.6405 | 1.1955 | 0.0001 | 0.248 |
| 64 | 17.17 | 0.7691 | 1.3864 | 2.5487 | 0.0000 | 0.115 |
| 65 | 18.62 | 0.3303 | 0.5879 | 1.0728 | 0.0000 | 0.271 |
| 66 | 18.83 | 0.3361 | 0.5997 | 1.0942 | 0.0000 | 0.265 |

Over the whole mesh at 300 K, with the branches numbered by frequency and the means weighted by heat capacity:

| Branch | Mean THz | Heat capacity (kJ/(m³ K)) | Mean speed (km/s) | Mean width (THz) | Particle conductivity (mW/(m K)) |
| --- | --- | --- | --- | --- | --- |
| 1 | 0.70 | 21.6 | 0.730 | 0.0374 | 30.9 |
| 2 | 0.74 | 21.6 | 0.717 | 0.0397 | 27.4 |
| 3 | 0.80 | 21.6 | 0.717 | 0.0408 | 27.6 |
| 4 | 0.85 | 21.7 | 0.646 | 0.0392 | 18.1 |
| 5 | 0.91 | 21.7 | 0.668 | 0.0406 | 24.5 |
| 6 | 0.96 | 21.7 | 0.633 | 0.0445 | 19.3 |
| 7 | 1.03 | 21.7 | 0.626 | 0.0452 | 21.6 |
| 8 | 1.08 | 21.7 | 0.585 | 0.0458 | 19.5 |
| 9 | 1.15 | 21.7 | 0.414 | 0.0556 | 7.6 |
| 10 | 1.19 | 21.7 | 0.410 | 0.0569 | 9.1 |
| 11 | 1.25 | 21.7 | 0.315 | 0.0598 | 4.8 |
| 12 | 1.29 | 21.7 | 0.259 | 0.0658 | 1.8 |
| 13 | 1.36 | 21.7 | 0.284 | 0.0712 | 1.8 |
| 14 | 1.39 | 21.7 | 0.242 | 0.0755 | 1.3 |
| 15 | 1.45 | 21.6 | 0.258 | 0.0865 | 1.3 |
| 16 | 1.48 | 21.6 | 0.426 | 0.0843 | 14.3 |
| 17 | 1.59 | 21.6 | 0.483 | 0.1008 | 5.4 |
| 18 | 1.62 | 21.6 | 0.782 | 0.1015 | 20.8 |
| 19 | 1.73 | 21.6 | 0.654 | 0.0932 | 9.1 |
| 20 | 1.76 | 21.6 | 0.688 | 0.1011 | 15.1 |
| 21 | 2.02 | 21.6 | 0.984 | 0.1042 | 66.9 |
| 22 | 2.03 | 21.6 | 0.966 | 0.1152 | 52.0 |
| 23 | 2.31 | 21.5 | 0.297 | 0.1408 | 1.3 |
| 24 | 2.34 | 21.5 | 0.327 | 0.1357 | 1.4 |
| 25 | 2.37 | 21.5 | 0.368 | 0.1304 | 3.0 |
| 26 | 2.39 | 21.5 | 0.341 | 0.1300 | 2.7 |
| 27 | 2.44 | 21.5 | 0.368 | 0.1219 | 3.4 |
| 28 | 2.45 | 21.5 | 0.383 | 0.1215 | 4.3 |
| 29 | 2.56 | 21.4 | 0.453 | 0.0912 | 4.8 |
| 30 | 2.58 | 21.4 | 0.447 | 0.0888 | 5.3 |
| 31 | 2.67 | 21.4 | 0.367 | 0.1161 | 6.8 |
| 32 | 2.68 | 21.4 | 0.374 | 0.1161 | 7.1 |
| 33 | 2.79 | 21.4 | 1.180 | 0.0683 | 81.2 |
| 34 | 2.81 | 21.4 | 1.207 | 0.0669 | 81.8 |
| 35 | 2.96 | 21.3 | 0.524 | 0.1008 | 31.1 |
| 36 | 2.97 | 21.3 | 0.513 | 0.1008 | 36.2 |
| 37 | 3.58 | 21.2 | 1.282 | 0.0362 | 60.7 |
| 38 | 3.60 | 21.2 | 1.253 | 0.0374 | 58.4 |
| 39 | 3.73 | 21.1 | 0.655 | 0.0256 | 24.5 |
| 40 | 3.75 | 21.1 | 0.619 | 0.0281 | 18.9 |
| 41 | 4.41 | 20.9 | 1.269 | 0.0648 | 31.6 |
| 42 | 4.43 | 20.8 | 1.227 | 0.0642 | 30.0 |
| 43 | 5.64 | 20.3 | 0.697 | 0.0225 | 64.1 |
| 44 | 5.65 | 20.3 | 0.698 | 0.0216 | 63.6 |
| 45 | 6.09 | 20.1 | 0.176 | 0.0275 | 2.8 |
| 46 | 6.10 | 20.1 | 0.195 | 0.0255 | 3.0 |
| 47 | 6.75 | 19.7 | 0.119 | 0.0210 | 1.1 |
| 48 | 6.78 | 19.7 | 0.199 | 0.0167 | 9.4 |
| 49 | 10.88 | 17.0 | 0.225 | 0.0154 | 4.5 |
| 50 | 10.97 | 16.9 | 0.404 | 0.0138 | 14.4 |
| 51 | 11.20 | 16.8 | 0.524 | 0.0103 | 28.1 |
| 52 | 11.29 | 16.7 | 0.386 | 0.0127 | 12.0 |
| 53 | 11.89 | 16.2 | 0.349 | 0.0153 | 8.1 |
| 54 | 11.91 | 16.2 | 0.303 | 0.0153 | 6.1 |
| 55 | 12.07 | 16.1 | 0.464 | 0.1687 | 1.6 |
| 56 | 12.08 | 16.1 | 0.454 | 0.1682 | 1.5 |
| 57 | 12.10 | 16.1 | 0.431 | 0.1706 | 1.3 |
| 58 | 12.10 | 16.1 | 0.431 | 0.1688 | 1.3 |
| 59 | 14.67 | 14.0 | 2.738 | 0.2776 | 33.4 |
| 60 | 14.84 | 13.8 | 2.868 | 0.2808 | 44.5 |
| 61 | 15.91 | 13.0 | 0.598 | 0.3251 | 2.5 |
| 62 | 16.08 | 12.9 | 0.574 | 0.3353 | 1.1 |
| 63 | 16.44 | 12.6 | 1.225 | 0.3722 | 13.4 |
| 64 | 16.81 | 12.3 | 1.152 | 0.3524 | 9.6 |
| 65 | 18.06 | 11.3 | 1.885 | 0.1739 | 24.9 |
| 66 | 18.24 | 11.2 | 1.751 | 0.1590 | 24.3 |

The heat capacity comes to 1.29 MJ/(m³ K), and the last column to 1.27 W/(m K). The mean mode moves at 0.64 km/s and has a width of 0.089 THz, against a mean spacing between branches of 18.85/66 = 0.29 THz. Weighted by the particle conductivity, the median speed is 1.65 km/s, the median lifetime 4.9 ps and the median mean free path 7.3 nm.

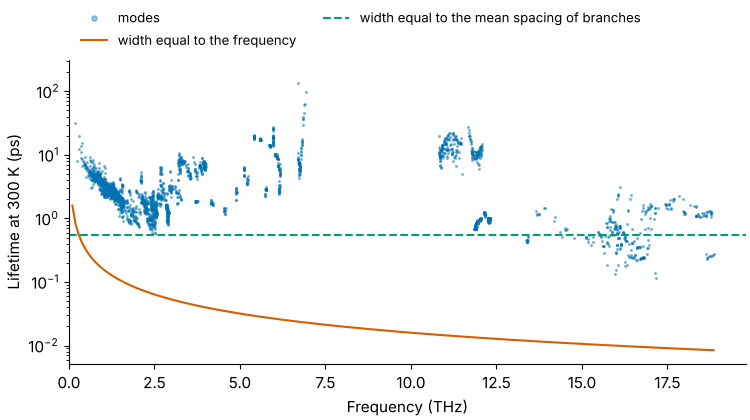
The lifetimes at 300 K of 2,500 modes of S65, picked at random from the mesh's distinct wave vectors. Modes below the dashed line overlap their neighbours, as do some above it where branches crowd. Below the solid line a mode would hardly oscillate, and none of those drawn lies there.

#### The conductivity

Conductivities are in W/(m K). x, y and z are the Cartesian axes in which the conventional cell's unit vectors are a = (1.000, 0.000, 0.000), b = (0.000, 1.000, 0.000), c = (0.000, 0.000, 1.000).

| T (K) | xx | yy | zz | yz | xz | xy | Mean as particles | Mean between branches | Mean in total | Width ÷ frequency, capped at 100%, mean by heat capacity |
| --- | --- | --- | --- | --- | --- | --- | --- | --- | --- | --- |
| 50 | 1.538 | 9.505 | 0.858 | 0.000 | 0.000 | 0.000 | 3.741 | 0.226 | 3.967 | 0.7% |
| 100 | 0.834 | 8.009 | 0.444 | 0.000 | 0.000 | 0.000 | 2.821 | 0.274 | 3.096 | 1.3% |
| 150 | 0.674 | 6.226 | 0.325 | 0.000 | 0.000 | 0.000 | 2.153 | 0.255 | 2.408 | 1.8% |
| 200 | 0.594 | 5.081 | 0.268 | 0.000 | 0.000 | 0.000 | 1.744 | 0.237 | 1.981 | 2.3% |
| 300 | 0.486 | 3.757 | 0.212 | 0.000 | 0.000 | 0.000 | 1.271 | 0.214 | 1.485 | 3.2% |
| 400 | 0.413 | 2.998 | 0.184 | 0.000 | 0.000 | 0.000 | 0.999 | 0.200 | 1.198 | 4.2% |
| 500 | 0.362 | 2.502 | 0.168 | 0.000 | 0.000 | 0.000 | 0.821 | 0.190 | 1.011 | 5.2% |
| 600 | 0.325 | 2.154 | 0.158 | 0.000 | 0.000 | 0.000 | 0.696 | 0.183 | 0.879 | 6.2% |
| 750 | 0.286 | 1.791 | 0.148 | 0.000 | 0.000 | 0.000 | 0.566 | 0.176 | 0.742 | 7.7% |
| 900 | 0.259 | 1.541 | 0.142 | 0.000 | 0.000 | 0.000 | 0.476 | 0.171 | 0.647 | 9.3% |

At 300 K the principal values are 0.212, 0.486 and 3.76, and the terms between branches give 14% of the mean. From 300 to 600 K the mean goes as T to the power −0.76, where particles with a classical heat capacity would give −1. The value at 50 K hangs on few modes, and is the least sure.

With the heat capacity C, the mean conductivity gives the diffusivity κ/C, which sets how fast a change of temperature spreads, and the effusivity √(κC), which sets how much heat a surface takes up.

| T (K) | κ (W/(m K)) | C (MJ/(m³ K)) | Diffusivity (mm²/s) | Effusivity (W √s/(m² K)) |
| --- | --- | --- | --- | --- |
| 100 | 3.10 | 0.924 | 3.35 | 1690 |
| 300 | 1.48 | 1.29 | 1.15 | 1380 |
| 600 | 0.879 | 1.39 | 0.632 | 1110 |

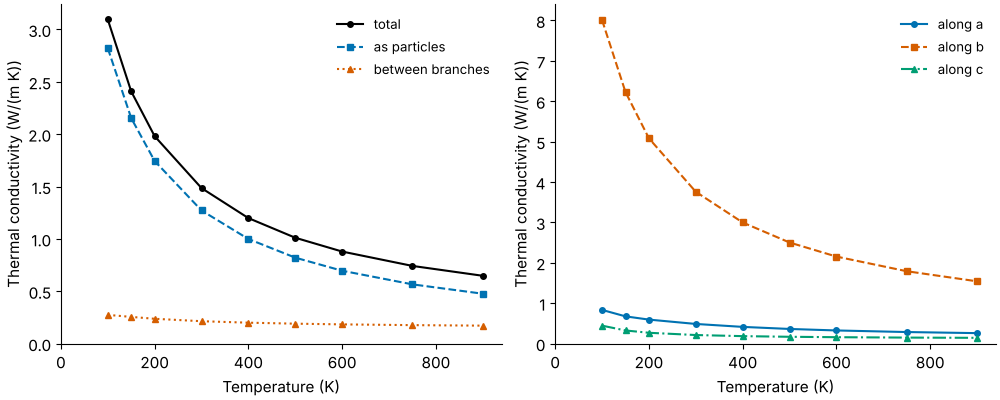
The lattice's thermal conductivity of S65, from the first run (on a mesh, with Lorentzian lines), as the mean over directions with its two parts (left), and in total along the conventional cell's axes (right).

#### Which phonons carry it

| Frequency (THz) | Particle conductivity at 300 K (mW/(m K)) |
| --- | --- |
| 0.00 to 0.94 | 153.9 |
| 0.94 to 1.89 | 124.2 |
| 1.89 to 2.83 | 310.5 |
| 2.83 to 3.77 | 225.2 |
| 3.77 to 4.71 | 61.1 |
| 4.71 to 5.66 | 129.5 |
| 5.66 to 6.60 | 23.8 |
| 6.60 to 7.54 | 10.4 |
| 7.54 to 8.49 | 0.0 |
| 8.49 to 9.43 | 0.0 |
| 9.43 to 10.37 | 0.0 |
| 10.37 to 11.31 | 50.4 |
| 11.31 to 12.26 | 28.2 |
| 12.26 to 13.20 | 0.3 |
| 13.20 to 14.14 | 24.6 |
| 14.14 to 15.09 | 31.8 |
| 15.09 to 16.03 | 23.9 |
| 16.03 to 16.97 | 20.3 |
| 16.97 to 17.91 | 34.3 |
| 17.91 to 18.86 | 18.8 |

| Mean free path up to (nm) | Share of the particle conductivity |
| --- | --- |
| 0.48 | 0.6% |
| 0.96 | 2.1% |
| 1.9 | 6.5% |
| 3.9 | 20.7% |
| 7.7 | 51.8% |
| 15 | 77.1% |
| 31 | 99.3% |

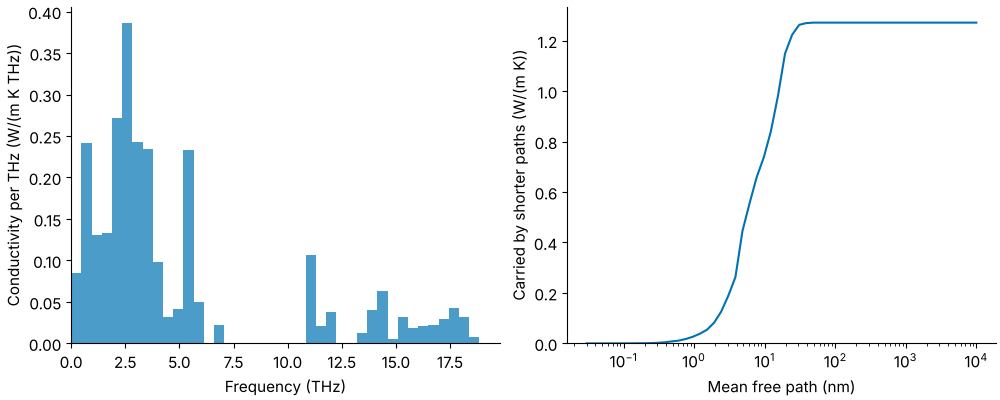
Which phonons of S65 carry the particle part of the conductivity at 300 K, by frequency (left) and accumulated over mean free path (right). Half of it comes from under 3.2 THz, and half from paths shorter than 7.3 nm.

Walls a distance L apart add a rate of about v/L to each mode. This is the mean conductivity with them, taking the terms between branches as unchanged, beside that of an isotopically pure crystal.

| T (K) | Large crystal | L = 10 nm | L = 30 nm | L = 100 nm | L = 1,000 nm | No isotopes |
| --- | --- | --- | --- | --- | --- | --- |
| 100 | 3.10 | 1.16 | 1.81 | 2.48 | 3.01 | 3.47 |
| 300 | 1.48 | 0.934 | 1.20 | 1.38 | 1.47 | 1.64 |
| 600 | 0.879 | 0.677 | 0.788 | 0.847 | 0.876 | 0.946 |

#### Convergence

At 300 K, as means over directions in W/(m K):

| Run | Wave vectors | Range of the constants (Å) | As particles | Between branches | Total |
| --- | --- | --- | --- | --- | --- |
| Main | 300 | 6.88 | 1.271 | 0.214 | 1.485 |
| Coarser mesh | 128 | 6.88 | 1.047 | 0.288 | 1.335 |
| Coarser mesh and shorter range | 128 | 5.63 | 1.022 | 0.285 | 1.307 |

The runs' differences give an error bar on the mean at 300 K. Where the finer mesh gives more, what a mesh misses is taken to go as its spacing.

| Source | Arithmetic | Change (W/(m K)) |
| --- | --- | --- |
| Mesh, carried on to an endless one | (1.485 − 1.335)/(∛(300/128) − 1) | 0.457 |
| Range of the constants | 1.307 − 1.335 | −0.028 |

The root of the sum of their squares is 0.458 W/(m K).

A finite mesh misses the longest sound waves, and relaxation times treat collisions that keep the crystal momentum as if they resisted the flow. Both tend to make the value too low, and leaving out four-phonon scattering and defects makes it too high.

### The polymorph's values

At 300 K the mean is 1.5 ± 0.5 W/(m K). That bar is the mean's alone, and covers the mesh and the range of the third-order constants, but those constants weren't tested against DFT for S65. It doesn't cover the harmonic supercell's size, four-phonon scattering, the shift of frequencies with temperature or defects, which may matter more.

At 300 K S65 conducts 0.486, 3.76 and 0.212 W/(m K) along its conventional axes a, b and c. Half of its particle part comes from mean free paths under 7.3 nm, and grains of 30 nm would bring the mean down to 1.20 W/(m K).

A screw axis or glide plane pairs bands on the zone's faces. Where the mesh has points there, their heat can be counted as coherence, so that share may be too high and the particle part too low. The total is hardly affected, but the figures for grains and free paths rest on the particle part. The formula for the coherence counts beating within one layer, chain or molecular unit as flow, even where no force joins that unit to the next. So it can overstate the conductivity across weak bonds, and with it the mean, which the bar doesn't cover. In S65 a coarser mesh changes the value at 300 K by −10%, so it isn't converged to better than that. The potential has no spins, so magnetic order, its heat capacity and its coupling to the lattice are left out. In S65 46% of the rms force at 600 K isn't harmonic, so its values at that temperature and above are rough. No separate long-range electric term is added to the phonons, so the splitting of longitudinal from transverse optical modes is missing at Γ and rough near it. The values are for a perfect crystal, and assume that the phase survives at each temperature.



## Inelastic neutron scattering of polymorph S65

The phonons here are calculated in the learned interatomic potential that was used for the structure search.

A neutron that creates a phonon loses that phonon's energy, so the scattering at each momentum transfer Q maps the spectrum. For one mode of angular frequency ω and eigenvector e, the strength is |Σ b·exp(−Q·U·Q/2)·(Q·e)/√m|²·(n + 1)·ħ/(2ω). Σ runs over the primitive cell's N atoms, b is the natural element's coherent scattering length in pymatgen's table, U the atom's mean square displacement, m its mass and n the mode's occupation. The dynamical matrix is taken at Q with the atoms' positions in its phases, so e already holds the phase factor through which the atoms interfere. S(Q, E) is the sum of the strengths in an energy bin, averaged over the directions of Q, and divided by N and by the bin's width. Modes under 0.1 THz are left out.

### Polymorph S65

The phonons are the learned potential's, from a supercell of 1496 atoms. In each of 40 shells of Q, 0.25 1/Å thick, 100 vectors were drawn at random. The table gives S(Q, E) in thousandths of fm² per meV and atom, averaged over ranges of Q in 1/Å. Empty rows are skipped. Below the optical modes the scattering comes from few of the vectors, and is the least sure. Warming fills the low modes, but its thermal factor also weakens every one-phonon line, so the warm spectrum can lie under the cold one at high energies.

| Energy (meV) | 20 K, Q 0 to 2 | 20 K, Q 2 to 4 | 20 K, Q 4 to 6 | 20 K, Q 6 to 8 | 20 K, Q 8 to 10 | 300 K, Q 2 to 10 |
| --- | --- | --- | --- | --- | --- | --- |
| 0.0 to 2.0 | 6.4 | 55.8 | 100.1 | 248.4 | 368.1 | 481.9 |
| 2.0 to 4.1 | 18.4 | 177.6 | 372.8 | 728.9 | 1091.1 | 1014.6 |
| 4.1 to 6.1 | 27.7 | 190.6 | 461.1 | 806.7 | 1168.9 | 796.0 |
| 6.1 to 8.1 | 8.7 | 62.6 | 161.0 | 262.9 | 382.3 | 197.2 |
| 8.1 to 10.1 | 7.3 | 68.8 | 148.7 | 275.0 | 389.1 | 183.3 |
| 10.1 to 12.2 | 8.1 | 65.0 | 158.3 | 286.0 | 409.0 | 157.6 |
| 12.2 to 14.2 | 0.9 | 16.4 | 36.3 | 73.5 | 86.1 | 42.2 |
| 14.2 to 16.2 | 0.9 | 23.0 | 44.9 | 85.8 | 131.3 | 48.5 |
| 16.2 to 18.2 | 0.6 | 10.7 | 22.8 | 44.4 | 64.1 | 22.7 |
| 18.2 to 20.3 | 0.3 | 3.3 | 6.9 | 12.7 | 18.4 | 6.4 |
| 20.3 to 22.3 | 0.4 | 3.0 | 7.6 | 16.0 | 17.9 | 6.4 |
| 22.3 to 24.3 | 0.6 | 4.9 | 12.4 | 20.4 | 33.6 | 9.3 |
| 24.3 to 26.3 | 1.3 | 7.8 | 19.7 | 36.4 | 54.1 | 14.1 |
| 26.3 to 28.4 | 0.9 | 5.1 | 13.6 | 25.4 | 35.8 | 6.7 |
| 28.4 to 30.4 | 0.1 | 0.2 | 0.7 | 1.7 | 2.5 | 0.4 |
| 44.6 to 46.6 | 0.2 | 1.9 | 4.7 | 7.5 | 12.1 | 1.8 |
| 46.6 to 48.6 | 0.1 | 0.7 | 1.5 | 3.0 | 3.6 | 0.6 |
| 48.6 to 50.7 | 8.4 | 54.7 | 139.8 | 241.2 | 304.1 | 73.0 |
| 50.7 to 52.7 | 2.6 | 15.0 | 38.9 | 52.7 | 86.1 | 19.1 |
| 54.7 to 56.8 | 0.0 | 4.5 | 14.1 | 24.1 | 30.3 | 8.4 |
| 56.8 to 58.8 | 0.0 | 3.9 | 10.5 | 17.1 | 20.2 | 6.0 |
| 58.8 to 60.8 | 0.1 | 2.6 | 11.6 | 13.0 | 24.1 | 5.9 |
| 60.8 to 62.8 | 0.1 | 4.5 | 11.1 | 15.1 | 18.1 | 5.9 |
| 62.8 to 64.9 | 1.0 | 7.6 | 17.3 | 32.2 | 49.8 | 10.3 |
| 64.9 to 66.9 | 4.3 | 27.5 | 73.0 | 122.5 | 159.7 | 36.3 |
| 66.9 to 68.9 | 2.5 | 15.6 | 37.4 | 68.5 | 87.8 | 19.7 |
| 68.9 to 70.9 | 2.1 | 12.1 | 28.9 | 49.9 | 72.1 | 16.1 |
| 70.9 to 73.0 | 0.7 | 4.9 | 10.0 | 15.8 | 24.8 | 6.2 |
| 73.0 to 75.0 | 1.5 | 5.6 | 12.4 | 17.4 | 37.8 | 7.8 |
| 75.0 to 77.0 | 1.9 | 7.6 | 19.3 | 36.7 | 41.0 | 11.7 |
| 77.0 to 79.0 | 1.9 | 4.5 | 13.8 | 20.2 | 28.6 | 7.3 |

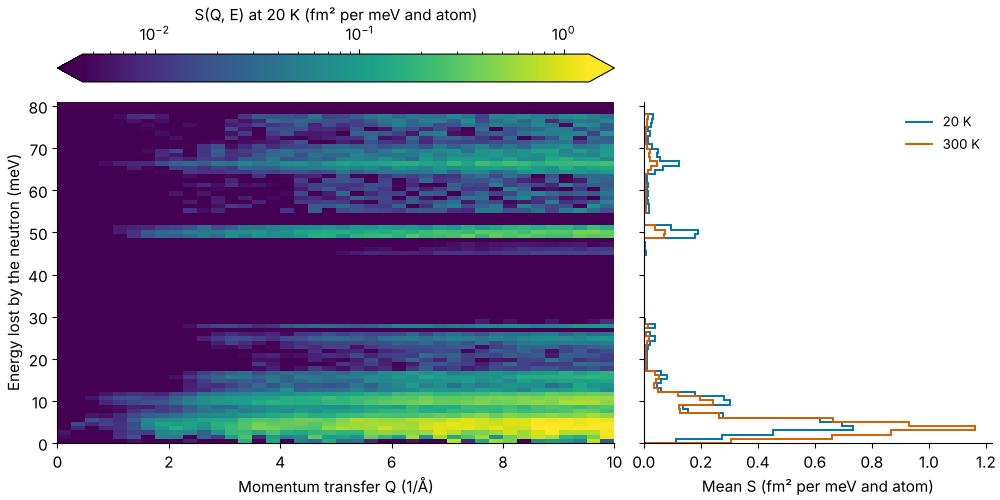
The coherent one-phonon scattering by a powder of S65 at 20 K (left, on a logarithmic scale), and its mean over Q from 2 to 10 1/Å at two temperatures (right). The speckle comes from sampling 100 vectors in each shell of Q.

These are the peaks of the mean spectrum at 20 K. A peak is a bin, 1.01 meV wide, that stands over three combined standard errors above the dip between it and any higher one. The search starts after the first bin that lies wholly above 0.1 THz, and at most the ten highest are listed.

| Energy (meV) | THz | S (fm² per meV and atom) | Standard error of S over ten batches of directions |
| --- | --- | --- | --- |
| 3.5 | 0.86 | 0.7336 | ±0.0215 |
| 9.6 | 2.33 | 0.3031 | ±0.0047 |
| 15.7 | 3.80 | 0.0812 | ±0.0035 |
| 24.8 | 6.00 | 0.0387 | ±0.0011 |
| 27.9 | 6.74 | 0.0400 | ±0.0006 |
| 45.1 | 10.90 | 0.0079 | ±0.0001 |
| 50.2 | 12.13 | 0.1890 | ±0.0079 |
| 66.4 | 16.05 | 0.1237 | ±0.0036 |
| 77.5 | 18.75 | 0.0335 | ±0.0022 |

### Limits

As a test, six supercells were drawn from the harmonic phonons' own distribution of displacements, with zero-point motion. This is the rms force that the harmonic constants miss in them, as a share of the whole, at the first of 100, 300 and 600 K where it passes 40%. The test's supercell is smaller than the phonons', and has harmonic constants of its own. A large share need not shift an element's mean frequency much.

| T (K) | All atoms of S65 | Be | V | Br |
| --- | --- | --- | --- | --- |
| 600 | 46% | 34% | 46% | 50% |

The bars cover the sampling alone. Incoherent scattering, absorption, scattering by several phonons and the modes' widths are left out, as is which Q and E an instrument can reach. In S65 46% of the rms force at 600 K isn't harmonic, so its values at that temperature and above are rough. No separate long-range electric term is added to the phonons, so the splitting of longitudinal from transverse optical modes is missing at Γ and rough near it. The potential has no spins, and magnetic scattering is left out.

## Powder patterns and thermal motion of polymorph S65

DFT here is VASP in r²SCAN+rVV10.

The phonons here are calculated in the learned interatomic potential that was used for the structure search.

A powder pattern is how a laboratory would recognise the phase. The lines' places follow from the cell by Bragg's law, λ = 2d sin θ, and their strengths from the structure factor F = Σ f·exp(−2π² g·U·g)·exp(2πi g·r), summed over the atoms. Here g is the reciprocal vector of length 1/d, r an atom's place, U its tensor of mean square displacements, and f its scattering strength. For X-rays f starts at the atomic number and falls with sin θ/λ, and for neutrons it's a fixed length, which doesn't grow with the atomic number. Both come from standard tables for neutral, natural atoms. The wavelength is set to λ = 1.5406 Å (copper Kα₁) throughout.

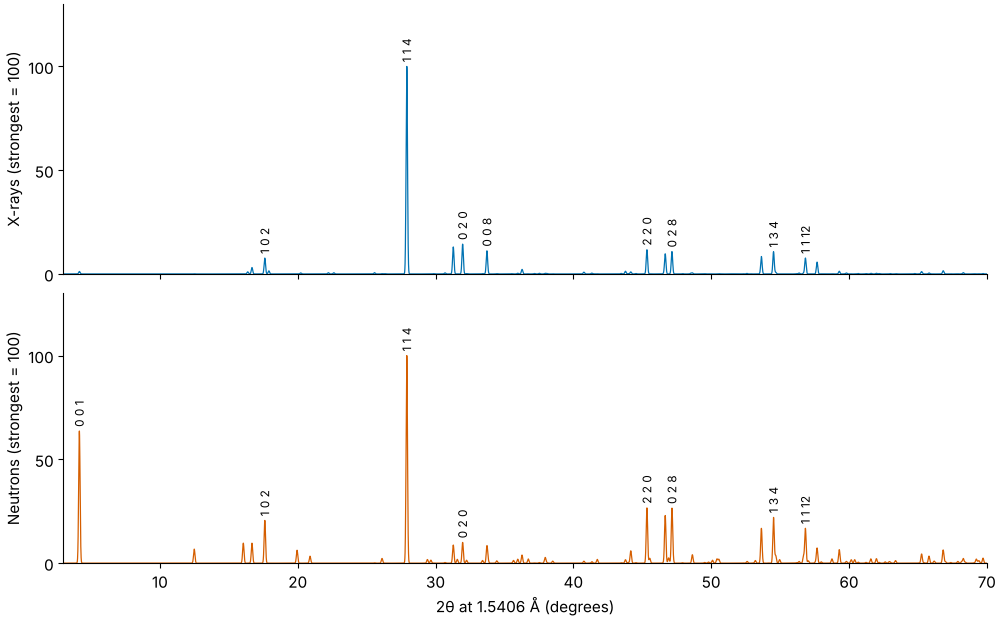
The calculated powder pattern of S65, for X-rays (top) and neutrons (bottom). Lines are given a full width of 0.12°, and some strong peaks are labelled, in the conventional cell of S65, by the reflection that adds the most at their top.

### Polymorph S65

DFT's static cell, in P2_12_12, has a = 5.528, b = 5.550 and c = 21.045 Å, with α = 90.0°, β = 90.0° and γ = 90.0°. The thermal strain comes from the learned potential's phonons in twelve strained cells. To first order it is the elastic compliance times Σ E·γ/V, where E is a mode's energy with its zero-point part, γ its Grüneisen tensor and V the volume. At 300 K that gives 3.35%, 0.81% and 0.93% along a, b and c. The cell then has a = 5.713, b = 5.595 and c = 21.242 Å, with α = 90.0°, β = 90.0° and γ = 90.0°, which is 5.2% larger in volume. The fractional coordinates are left as DFT's.

#### Thermal motion

An atom of mass m has U = Σ E·e·e*/(m·ω²), averaged over the mesh's wave vectors and summed over the branches, where E is a mode's energy with its zero-point part and e the atom's part of its eigenvector. These come from the learned potential's harmonic phonons, on a mesh of 14×14×4. A finite mesh misses a little of the longest waves' motion. At 300 K the distinct sites have the following, in Å², with B = 8π²U for the mean.

| Element and Wyckoff letter | x | y | z | Least U | Middle | Greatest | Mean U | B |
| --- | --- | --- | --- | --- | --- | --- | --- | --- |
| Be a | 0.0001 | 0.0010 | 0.3770 | 0.0178 | 0.0297 | 0.0336 | 0.0271 | 2.14 |
| Be b | 0.5002 | 0.0010 | 0.6226 | 0.0178 | 0.0290 | 0.0336 | 0.0268 | 2.12 |
| V b | 0.5000 | 0.0000 | 0.1269 | 0.0242 | 0.0278 | 0.0309 | 0.0276 | 2.18 |
| Br c | 0.7174 | 0.2515 | 0.5658 | 0.0226 | 0.0249 | 0.0448 | 0.0308 | 2.43 |
| Br c | 0.7648 | 0.7413 | 0.9355 | 0.0283 | 0.0452 | 0.0565 | 0.0433 | 3.42 |
| Br c | 0.2828 | 0.2501 | 0.6798 | 0.0226 | 0.0250 | 0.0441 | 0.0306 | 2.41 |
| Br c | 0.7663 | 0.2558 | 0.8111 | 0.0283 | 0.0428 | 0.0578 | 0.0429 | 3.39 |

| T (K) | Mean U of Be | Mean U of V | Mean U of Br |
| --- | --- | --- | --- |
| 0 | 0.0055 | 0.0027 | 0.0034 |
| 100 | 0.0113 | 0.0098 | 0.0127 |
| 200 | 0.0189 | 0.0186 | 0.0247 |
| 300 | 0.0269 | 0.0276 | 0.0369 |
| 400 | 0.0351 | 0.0367 | 0.0491 |
| 600 | 0.0519 | 0.0549 | 0.0735 |
| 900 | 0.0772 | 0.0822 | 0.1103 |

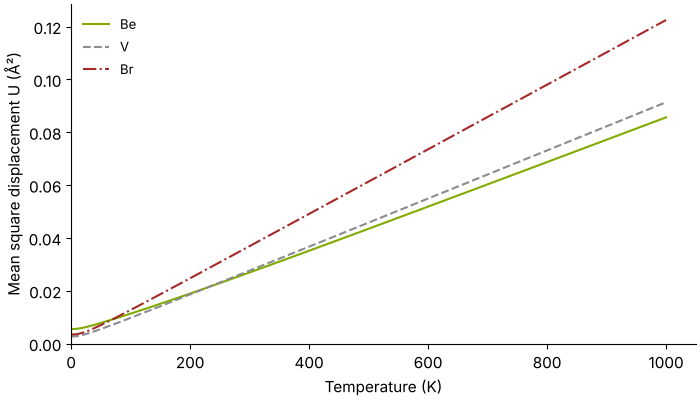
The harmonic mean square displacement along one direction in S65, averaged over directions and over each element's atoms. What remains at 0 K is zero-point motion.

#### The strongest X-ray line, worked through

For 1 1 4, d = 3.1937 Å, so 2θ = 27.91° and sin θ/λ = 0.1566 per Å. Each element's sum is over its atoms in the calculated cell of 22, and holds their phases and thermal factors.

| Element | f (electrons) | Sum, real part | Imaginary part |
| --- | --- | --- | --- |
| Be | 2.40 | 0.000 | 0.000 |
| V | 18.43 | −0.526 | 1.819 |
| Br | 29.78 | −14.019 | −4.115 |

Adding f times each sum gives |F| = 436.3 electrons. The line's strength is |F|² times the number of equivalent reflections, 8, times the Lorentz and polarisation factor (1 + cos²2θ)/(sin²θ·cos θ) = 31.5. Neutrons have the same form without the factor 1 + cos²2θ.

#### Lines

From 2θ = 3.1° to 70°, 63 distinct reflections reach 1% of the strongest for X-rays or for neutrons. Reflections that overlap are listed apart.

| h k l | d (Å) | 2θ (°) | Equivalents | X-ray F (electrons) | X-ray strength (strongest = 100) | Neutron F (fm) | Neutron strength (strongest = 100) |
| --- | --- | --- | --- | --- | --- | --- | --- |
| 0 0 1 | 21.2418 | 4.16 | 2 | 13.8 | 1.2 | 24.2 | 63.7 |
| 0 0 3 | 7.0806 | 12.49 | 2 | 11.2 | 0.1 | 23.6 | 6.8 |
| 1 0 1 | 5.5172 | 16.05 | 4 | 2.6 | 0.0 | 25.5 | 9.6 |
| 0 1 1 | 5.4103 | 16.37 | 4 | 35.6 | 1.0 | 0.8 | 0.0 |
| 0 0 4 | 5.3105 | 16.68 | 2 | 89.7 | 3.1 | 37.4 | 9.6 |
| 1 0 2 | 5.0315 | 17.61 | 4 | 105.5 | 7.6 | 40.8 | 20.6 |
| 0 1 2 | 4.9500 | 17.90 | 4 | 47.5 | 1.5 | 0.8 | 0.0 |
| 1 0 3 | 4.4464 | 19.95 | 4 | 5.8 | 0.0 | 25.4 | 6.2 |
| 0 0 5 | 4.2484 | 20.89 | 2 | 2.6 | 0.0 | 27.5 | 3.4 |
| 1 0 5 | 3.4092 | 26.12 | 4 | 21.1 | 0.1 | 19.8 | 2.3 |
| 1 1 4 | 3.1937 | 27.91 | 8 | 436.3 | 100.0 | 99.3 | 100.0 |
| 0 0 7 | 3.0345 | 29.41 | 2 | 15.8 | 0.0 | 27.5 | 1.7 |
| 1 0 6 | 3.0094 | 29.66 | 4 | 2.6 | 0.0 | 17.9 | 1.4 |
| 2 0 0 | 2.8566 | 31.29 | 2 | 355.6 | 13.0 | 65.3 | 8.7 |
| 2 0 1 | 2.8312 | 31.58 | 4 | 15.7 | 0.1 | 21.4 | 1.8 |
| 0 2 0 | 2.7974 | 31.97 | 2 | 382.4 | 14.4 | 71.3 | 10.0 |
| 0 2 1 | 2.7735 | 32.25 | 4 | 29.0 | 0.2 | 19.0 | 1.4 |
| 1 0 7 | 2.6800 | 33.41 | 4 | 30.2 | 0.2 | 18.9 | 1.3 |
| 0 0 8 | 2.6552 | 33.73 | 2 | 356.8 | 11.1 | 67.5 | 8.1 |
| 2 0 3 | 2.6492 | 33.81 | 4 | 24.0 | 0.1 | 18.3 | 1.2 |
| 0 2 3 | 2.6017 | 34.44 | 4 | 28.4 | 0.1 | 18.0 | 1.1 |
| 2 0 4 | 2.5158 | 35.66 | 4 | 8.8 | 0.0 | 20.2 | 1.3 |
| 1 2 1 | 2.4950 | 35.97 | 8 | 32.9 | 0.3 | 17.3 | 1.9 |
| 0 2 4 | 2.4750 | 36.27 | 4 | 9.2 | 0.0 | 21.1 | 1.4 |
| 2 1 2 | 2.4742 | 36.28 | 8 | 85.2 | 2.2 | 20.2 | 2.5 |
| 1 2 2 | 2.4449 | 36.73 | 8 | 14.1 | 0.1 | 18.2 | 2.0 |
| 1 2 3 | 2.3678 | 37.97 | 8 | 27.4 | 0.2 | 19.3 | 2.1 |
| 1 2 5 | 2.1626 | 41.73 | 8 | 18.2 | 0.1 | 19.4 | 1.8 |
| 2 1 6 | 2.0660 | 43.78 | 8 | 81.3 | 1.3 | 19.3 | 1.7 |
| 1 2 6 | 2.0489 | 44.17 | 8 | 71.8 | 1.0 | 36.9 | 6.0 |
| 2 2 0 | 1.9987 | 45.34 | 4 | 358.5 | 11.7 | 112.9 | 26.6 |
| 2 2 1 | 1.9899 | 45.55 | 8 | 10.5 | 0.0 | 21.2 | 1.9 |
| 2 0 8 | 1.9449 | 46.67 | 4 | 337.6 | 9.7 | 107.4 | 22.9 |
| 1 2 7 | 1.9352 | 46.91 | 8 | 4.0 | 0.0 | 25.2 | 2.5 |
| 0 2 8 | 1.9258 | 47.15 | 4 | 360.1 | 10.8 | 114.6 | 25.7 |
| 2 2 3 | 1.9235 | 47.21 | 8 | 8.4 | 0.0 | 20.6 | 1.7 |
| 2 2 4 | 1.8706 | 48.64 | 8 | 57.0 | 0.5 | 33.1 | 4.1 |
| 2 0 9 | 1.8195 | 50.09 | 4 | 16.2 | 0.0 | 28.3 | 1.4 |
| 2 2 5 | 1.8085 | 50.42 | 8 | 1.0 | 0.0 | 24.1 | 2.0 |
| 0 2 9 | 1.8039 | 50.56 | 4 | 29.2 | 0.1 | 32.7 | 1.9 |
| 1 2 9 | 1.7202 | 53.20 | 8 | 11.1 | 0.0 | 19.9 | 1.3 |
| 3 1 4 | 1.7072 | 53.64 | 8 | 259.7 | 8.4 | 72.9 | 16.7 |
| 1 3 4 | 1.6816 | 54.52 | 8 | 299.6 | 10.7 | 84.6 | 22.0 |
| 3 0 6 | 1.6772 | 54.68 | 4 | 114.9 | 0.8 | 48.7 | 3.6 |
| 2 2 7 | 1.6692 | 54.97 | 8 | 9.7 | 0.0 | 23.6 | 1.7 |
| 1 2 10 | 1.6221 | 56.70 | 8 | 60.6 | 0.4 | 34.0 | 3.3 |
| 1 1 12 | 1.6186 | 56.84 | 8 | 265.4 | 7.7 | 76.2 | 16.7 |
| 3 0 7 | 1.6131 | 57.05 | 4 | 19.8 | 0.0 | 27.9 | 1.1 |
| 2 2 8 | 1.5969 | 57.68 | 8 | 232.8 | 5.7 | 50.9 | 7.3 |
| 3 2 1 | 1.5699 | 58.77 | 8 | 18.9 | 0.0 | 26.4 | 1.9 |
| 3 2 2 | 1.5572 | 59.29 | 8 | 112.0 | 1.2 | 49.1 | 6.5 |
| 3 2 3 | 1.5367 | 60.17 | 8 | 12.6 | 0.0 | 24.6 | 1.6 |
| 1 2 11 | 1.5311 | 60.41 | 8 | 9.1 | 0.0 | 24.8 | 1.6 |
| 2 0 12 | 1.5047 | 61.59 | 4 | 83.3 | 0.3 | 40.2 | 2.1 |
| 0 2 12 | 1.4958 | 61.99 | 4 | 84.2 | 0.3 | 41.3 | 2.1 |
| 1 0 14 | 1.4664 | 63.37 | 4 | 50.1 | 0.1 | 30.4 | 1.1 |
| 4 0 0 | 1.4283 | 65.27 | 2 | 214.6 | 0.9 | 80.2 | 3.8 |
| 3 0 10 | 1.4180 | 65.81 | 4 | 99.5 | 0.4 | 45.3 | 2.4 |
| 0 4 0 | 1.3987 | 66.83 | 2 | 282.2 | 1.5 | 104.6 | 6.2 |
| 4 1 2 | 1.3723 | 68.29 | 8 | 92.9 | 0.6 | 28.1 | 1.7 |
| 1 4 1 | 1.3558 | 69.24 | 8 | 10.6 | 0.0 | 21.8 | 1.0 |
| 0 4 4 | 1.3526 | 69.43 | 4 | 43.9 | 0.1 | 31.1 | 1.0 |
| 1 4 2 | 1.3476 | 69.72 | 8 | 53.4 | 0.2 | 33.6 | 2.4 |

### Limits

As a test, six supercells were drawn from the harmonic phonons' own distribution of displacements, with zero-point motion. This is the rms force that the harmonic constants miss in them, as a share of the whole, at the first of 100, 300 and 600 K where it passes 40%. The test's supercell is smaller than the phonons', and has harmonic constants of its own. A large share need not shift an element's mean frequency much.

| T (K) | All atoms of S65 | Be | V | Br |
| --- | --- | --- | --- | --- |
| 600 | 46% | 34% | 46% | 50% |

Texture, absorption, anomalous scattering and diffuse scattering are left out. The neutron pattern is the nuclei's alone, with no magnetic lines. In S65 46% of the rms force at 600 K isn't harmonic, so its values at that temperature and above are rough. No separate long-range electric term is added to the phonons, so the splitting of longitudinal from transverse optical modes is missing at Γ and rough near it.

## Local structure and the atoms' vibrations of polymorph S65

The phonons here are calculated in the learned interatomic potential that was used for the structure search.

Total scattering and X-ray absorption fine structure see distances between atoms, blurred by vibration. Neighbours tend to move together, so the blur is less than their separate motions would give. For two atoms joined by the unit vector d, the mean square relative displacement is σ² = d·U₁·d + d·U₂·d − 2⟨(d·u₁)(d·u₂)⟩, where U is an atom's own mean square displacement and the last term is summed over all the phonons with their phases.

### Polymorph S65

The phonons are the learned potential's, from a supercell of 1496 atoms and a mesh of 14×14×4 wave vectors. Distances are those of its static structure, with no thermal expansion.

#### Near contacts

Each row is a set of contacts that symmetry makes equal, in the first shell of its two elements. Two elements are listed if their shortest distance is within 1.25 times the larger of their nearest-neighbour distances. A shell ends at the widest gap in their distances that begins within 1.35 times the shortest. σ² is in Å². The last column is the share of the two atoms' separate motion at 300 K that their moving together removes.

| Pair | Length (Å) | In the primitive cell | σ² at 20 K | σ² at 100 K | σ² at 200 K | σ² at 300 K | σ² at 450 K | σ² at 600 K | Correlation |
| --- | --- | --- | --- | --- | --- | --- | --- | --- | --- |
| Be–Br | 2.179 | 4 | 0.0044 | 0.0045 | 0.0050 | 0.0060 | 0.0077 | 0.0097 | 88% |
| Be–Br | 2.179 | 4 | 0.0044 | 0.0045 | 0.0050 | 0.0059 | 0.0077 | 0.0097 | 88% |
| Be–Br | 2.179 | 4 | 0.0044 | 0.0045 | 0.0050 | 0.0060 | 0.0077 | 0.0097 | 88% |
| Be–Br | 2.180 | 4 | 0.0045 | 0.0046 | 0.0051 | 0.0060 | 0.0078 | 0.0098 | 88% |
| V–Br | 2.280 | 4 | 0.0015 | 0.0016 | 0.0019 | 0.0023 | 0.0032 | 0.0041 | 96% |
| V–Br | 2.280 | 4 | 0.0015 | 0.0016 | 0.0019 | 0.0023 | 0.0032 | 0.0040 | 96% |

Where a shell is narrow, a measurement sees its thermal σ² and the static variance of its lengths added together. By kind, and split at any gap of over 0.2 Å, these are:

| Pair | Contacts in the primitive cell | Mean length (Å) | Static variance (Å²) | Thermal σ² at 20 K (Å²) | At 300 K | Range of lengths (Å) | Range of σ² at 300 K |
| --- | --- | --- | --- | --- | --- | --- | --- |
| Be–Br | 16 | 2.179 | 0.0000 | 0.0044 | 0.0060 | 2.179 to 2.180 | 0.0059 to 0.0060 |
| V–Br | 8 | 2.280 | 0.0000 | 0.0015 | 0.0023 | 2.280 to 2.280 | 0.0023 to 0.0023 |

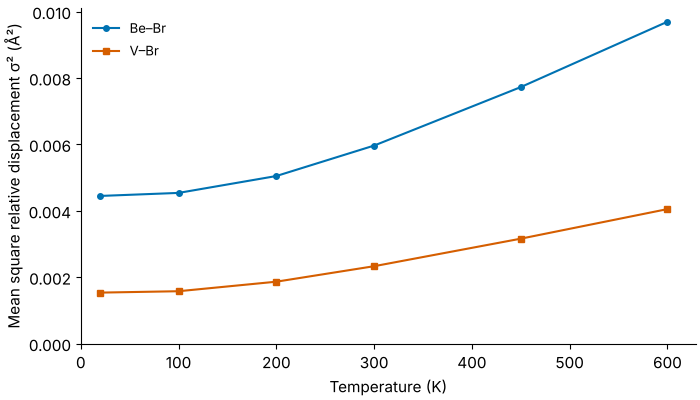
The mean σ² of each kind of near contact in S65. A stiff bond has a small value that rises slowly.

#### Pair distribution

Every pair within 13.5 Å adds a Gaussian of variance σ² at its distance. With ρᵢⱼ(r) the pairs of two elements per Å and per atom, each counted from both of its atoms, ρ the atoms per Å³ and w an element's weight, G(r) = Σ wᵢ·wⱼ·ρᵢⱼ(r)/(⟨w⟩²·r) − 4πr·ρ. Here ρ = 1/28.863. For X-rays w is taken as the atomic number, and for neutrons it is the natural element's scattering length in pymatgen's table. That length is negative for V, whose pairs with the other elements give negative peaks. At 300 K, in 1/Å²:

| r (Å) | X-rays | neutrons |
| --- | --- | --- |
| 1.20 | −0.52 | −0.52 |
| 1.30 | −0.57 | −0.57 |
| 1.40 | −0.61 | −0.61 |
| 1.50 | −0.65 | −0.65 |
| 1.60 | −0.70 | −0.70 |
| 1.70 | −0.74 | −0.74 |
| 1.80 | −0.78 | −0.78 |
| 1.90 | −0.83 | −0.82 |
| 2.00 | −0.83 | −0.53 |
| 2.10 | −0.54 | 1.89 |
| 2.20 | 0.31 | 3.36 |
| 2.30 | 1.58 | 0.11 |
| 2.40 | −0.92 | −0.98 |
| 2.50 | −1.09 | −1.05 |
| 2.60 | −1.13 | −0.88 |
| 2.70 | −1.17 | −0.52 |
| 2.80 | −1.21 | −0.53 |
| 2.90 | −1.26 | −0.96 |
| 3.00 | −1.30 | −1.25 |
| 3.10 | −1.33 | −1.33 |
| 3.20 | −1.24 | −1.28 |
| 3.30 | −0.64 | −0.84 |
| 3.40 | 0.10 | −0.29 |
| 3.50 | 1.02 | 0.39 |
| 3.60 | 2.99 | 1.86 |
| 3.70 | 4.06 | 2.66 |
| 3.80 | 3.52 | 2.25 |
| 3.90 | 2.58 | 1.55 |
| 4.00 | 1.79 | 0.99 |
| 4.10 | 1.04 | 0.52 |
| 4.20 | 0.37 | 0.25 |
| 4.30 | −0.07 | 0.41 |
| 4.40 | −0.27 | 0.85 |
| 4.50 | −0.43 | 0.85 |
| 4.60 | −0.71 | 0.15 |
| 4.70 | −1.04 | −0.63 |
| 4.80 | −1.31 | −1.11 |
| 4.90 | −1.45 | −1.36 |
| 5.00 | −1.42 | −1.44 |
| 5.10 | −1.26 | −1.38 |
| 5.20 | −0.99 | −1.17 |
| 5.30 | −0.68 | −0.83 |
| 5.40 | −0.41 | −0.41 |
| 5.50 | −0.33 | −0.10 |
| 5.60 | −0.49 | −0.08 |
| 5.70 | −0.80 | −0.22 |
| 5.80 | −1.08 | −0.31 |
| 5.90 | −1.25 | −0.34 |
| 6.00 | −1.25 | −0.34 |
| 6.10 | −1.01 | −0.26 |
| 6.20 | −0.40 | 0.04 |
| 6.30 | 0.68 | 0.69 |
| 6.40 | 1.99 | 1.55 |
| 6.50 | 2.97 | 2.23 |
| 6.60 | 3.26 | 2.43 |
| 6.70 | 2.94 | 2.24 |
| 6.80 | 2.22 | 1.79 |
| 6.90 | 1.30 | 1.22 |
| 7.00 | 0.37 | 0.58 |
| 7.10 | −0.42 | −0.11 |
| 7.20 | −0.97 | −0.80 |
| 7.30 | −1.20 | −1.25 |
| 7.40 | −1.10 | −1.25 |
| 7.50 | −0.77 | −0.88 |
| 7.60 | −0.39 | −0.36 |
| 7.70 | −0.12 | 0.10 |
| 7.80 | −0.02 | 0.41 |
| 7.90 | −0.06 | 0.56 |
| 8.00 | −0.14 | 0.57 |

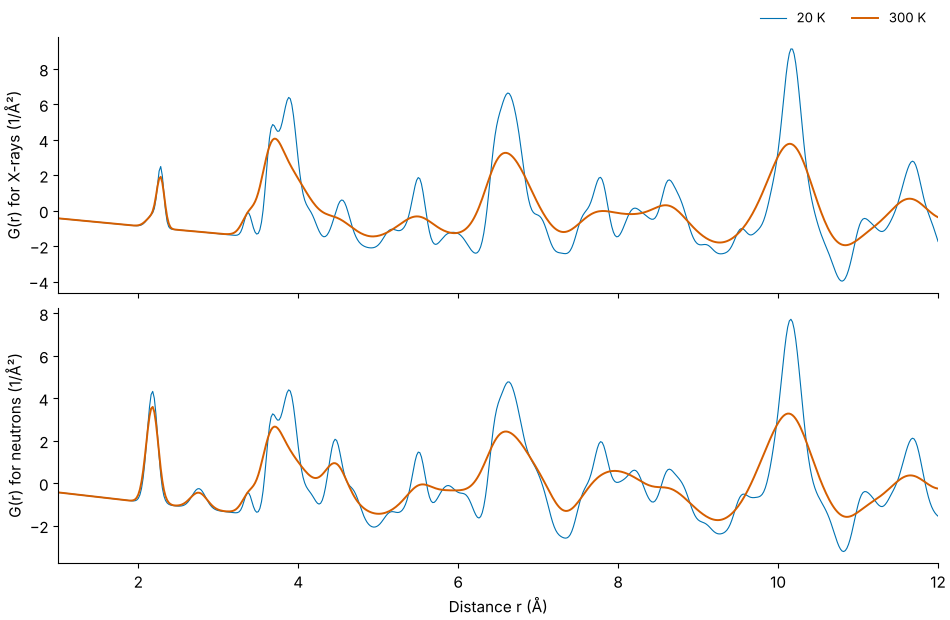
The reduced pair distribution function of S65 at 20 and 300 K, weighted for X-rays and for neutrons. The peaks' widths come from harmonic vibration alone, with no instrument's blur.

#### Kinetic energies and isotopes

An atom's kinetic energy K is half of its share of every mode's energy, and its mean force constant is its mass times its mean square angular frequency. K exceeds the classical 3kT/2 by an amount that, when hot, goes as the force constant over the mass, so among one element's sites the stiffest draws the heavy isotopes most. Modes too soft to count elsewhere are given their classical energy here. For a nominal isotope one unit heavier than the element's mean mass m, whether or not it has one, ln β = (K/kT − 3/2)/(m + 1), to first order in the mass. For the first site below at 300 K that is (55.020/25.852 − 1.5)/(9.01 + 1) = 62.75×10⁻³. Between two phases at equilibrium the difference of their 1000 ln β is the vibrational part of the fractionation, per thousand. In the heaviest elements the nucleus's size matters more.

| Element | Atoms | Nearest neighbour (Å) | K at 20 K (meV) | K at 300 K | K at 600 K | Force constant (N/m) | 1000 ln β at 300 K | At 600 K |
| --- | --- | --- | --- | --- | --- | --- | --- | --- |
| Be | 2 | 2.179 | 44.188 | 55.020 | 86.266 | 128 | 62.75 | 16.83 |
| Be | 2 | 2.179 | 44.328 | 55.114 | 86.320 | 129 | 63.11 | 16.93 |
| V | 2 | 2.280 | 26.705 | 46.061 | 81.341 | 310 | 5.42 | 1.41 |
| Br | 4 | 2.179 | 10.725 | 40.226 | 78.301 | 95 | 0.69 | 0.18 |
| Br | 4 | 2.280 | 9.097 | 40.067 | 78.218 | 85 | 0.62 | 0.16 |
| Br | 4 | 2.179 | 10.732 | 40.224 | 78.299 | 95 | 0.69 | 0.18 |
| Br | 4 | 2.280 | 9.106 | 40.068 | 78.218 | 85 | 0.62 | 0.16 |

### Limits

As a test, six supercells were drawn from the harmonic phonons' own distribution of displacements, with zero-point motion. This is the rms force that the harmonic constants miss in them, as a share of the whole, at the first of 100, 300 and 600 K where it passes 40%. The test's supercell is smaller than the phonons', and has harmonic constants of its own. A large share need not shift an element's mean frequency much.

| T (K) | All atoms of S65 | Be | V | Br |
| --- | --- | --- | --- | --- |
| 600 | 46% | 34% | 46% | 50% |

The motion is harmonic, so the peaks are symmetric. These values have no error bar of their own. The potential has no spins, so magnetic order, its heat capacity and its coupling to the lattice are left out. In S65 46% of the rms force at 600 K isn't harmonic, so its values at that temperature and above are rough. No separate long-range electric term is added to the phonons, so the splitting of longitudinal from transverse optical modes is missing at Γ and rough near it.

